# Simulated properties of DyZnBi2Cl11, polymorph F2

The nominal charges in DyZnBi2Cl11 are Dy +3, Zn +2, Bi +3 and Cl -1. A structure search gave the polymorphs and their orderings their names. “The learned potential” is the interatomic potential of that search. Our DFT code, like VASP, is a plane-wave DFT code. r²SCAN+EpsX is a hybrid whose share of exact exchange is set by the crystal's calculated ε∞. These logs supplement a report on the compound, whose other calculations supply the inputs that aren't derived here.

F2-176, an ordering of polymorph F2, as relaxed in r²SCAN+rVV10 with no U, in fractional coordinates:
P1; a 3.819, b 20.831, c 20.867, α 108.8, β 90.0, γ 90.1
Dy 0.659 0.250 0.406
Dy 0.157 0.004 0.158
Dy 0.159 0.748 0.400
Dy 0.159 0.495 0.646
Zn 0.657 0.886 0.753
Zn 0.657 0.014 0.708
Zn 0.166 0.623 0.980
Zn 0.168 0.752 0.937
Bi 0.213 0.122 0.533
Bi 0.657 0.888 0.292
Bi 0.661 0.632 0.534
Bi 0.658 0.381 0.782
Bi 0.172 0.386 0.286
Bi 0.719 0.515 0.157
Bi 0.158 0.254 0.907
Bi 0.656 0.141 0.045
Cl 0.159 0.782 0.278
Cl 0.160 0.349 0.414
Cl 0.662 0.121 0.432
Cl 0.659 0.419 0.570
Cl 0.158 0.880 0.188
Cl 0.658 0.104 0.168
Cl 0.159 0.966 0.372
Cl 0.664 0.196 0.621
Cl 0.157 0.175 0.329
Cl 0.658 0.014 0.258
Cl 0.164 0.255 0.505
Cl 0.159 0.527 0.524
Cl 0.158 0.067 0.691
Cl 0.157 0.836 0.774
Cl 0.659 0.673 0.323
Cl 0.159 0.623 0.429
Cl 0.660 0.849 0.414
Cl 0.161 0.711 0.613
Cl 0.166 0.638 0.875
Cl 0.661 0.025 0.535
Cl 0.661 0.757 0.499
Cl 0.657 0.900 0.648
Cl 0.157 0.278 0.775
Cl 0.658 0.000 0.813
Cl 0.666 0.569 0.997
Cl 0.658 0.928 0.082
Cl 0.158 0.370 0.677
Cl 0.660 0.597 0.658
Cl 0.159 0.462 0.859
Cl 0.164 0.612 0.154
Cl 0.668 0.803 0.916
Cl 0.659 0.505 0.746
Cl 0.168 0.736 0.041
Cl 0.157 0.035 0.033
Cl 0.165 0.518 0.258
Cl 0.659 0.282 0.279
Cl 0.657 0.174 0.829
Cl 0.157 0.129 0.940
Cl 0.658 0.358 0.913
Cl 0.158 0.219 0.125
Cl 0.661 0.464 0.367
Cl 0.165 0.441 0.068
Cl 0.658 0.268 0.013
Cl 0.663 0.380 0.183
Dy has 8 Cl at 2.64–2.93 Å; Zn has 4 Cl at 2.29–2.31 Å; Bi has 7 or 8 Cl at 2.63–3.05 Å.
By those neighbours, the Dy polyhedra share faces with one another and form chains; the Zn polyhedra share corners and edges with one another and form chains; the Bi polyhedra share edges and faces with one another and form chains. All the bonds between cations and anions together form chains and sheets.

F2-32, an ordering of polymorph F2, as relaxed in r²SCAN+rVV10 with no U, in fractional coordinates:
P1; a 3.818, b 20.762, c 20.881, α 108.7, β 90.1, γ 90.0
Dy 0.341 0.710 0.112
Dy 0.840 0.352 0.505
Dy 0.340 0.218 0.618
Dy 0.343 0.957 0.858
Zn 0.340 0.244 0.111
Zn 0.342 0.290 0.984
Zn 0.835 0.021 0.381
Zn 0.835 0.065 0.253
Bi 0.781 0.465 0.881
Bi 0.371 0.593 0.750
Bi 0.841 0.845 0.996
Bi 0.841 0.601 0.252
Bi 0.336 0.464 0.367
Bi 0.819 0.716 0.614
Bi 0.284 0.846 0.485
Bi 0.839 0.092 0.743
Cl 0.842 0.724 0.213
Cl 0.841 0.585 0.647
Cl 0.340 0.566 0.884
Cl 0.342 0.427 0.581
Cl 0.843 0.811 0.121
Cl 0.342 0.834 0.891
Cl 0.839 0.633 0.038
Cl 0.334 0.375 0.807
Cl 0.847 0.674 0.829
Cl 0.342 0.740 0.987
Cl 0.836 0.489 0.746
Cl 0.839 0.474 0.472
Cl 0.841 0.307 0.931
Cl 0.841 0.222 0.162
Cl 0.340 0.682 0.329
Cl 0.839 0.570 0.378
Cl 0.340 0.588 0.147
Cl 0.837 0.384 0.289
Cl 0.837 0.126 0.366
Cl 0.338 0.462 0.978
Cl 0.338 0.495 0.242
Cl 0.342 0.350 0.097
Cl 0.842 0.223 0.717
Cl 0.340 0.184 0.998
Cl 0.336 0.004 0.435
Cl 0.343 0.924 0.074
Cl 0.842 0.318 0.630
Cl 0.338 0.339 0.404
Cl 0.841 0.144 0.541
Cl 0.835 0.848 0.388
Cl 0.335 0.086 0.202
Cl 0.340 0.253 0.497
Cl 0.833 0.960 0.268
Cl 0.843 0.970 0.959
Cl 0.835 0.743 0.481
Cl 0.342 0.724 0.717
Cl 0.342 0.171 0.823
Cl 0.843 0.057 0.867
Cl 0.341 0.088 0.641
Cl 0.841 0.881 0.783
Cl 0.337 0.635 0.536
Cl 0.835 0.934 0.559
Cl 0.342 0.987 0.732
Cl 0.337 0.819 0.619
Dy has 8 Cl at 2.64–2.89 Å; Zn has 4 Cl at 2.29–2.31 Å; Bi has 7 or 8 Cl at 2.62–3.04 Å.
By those neighbours, the Dy polyhedra share edges and faces with one another and form chains; the Zn polyhedra share corners and edges with one another and form chains; the Bi polyhedra share edges and faces with one another and form chains. All the bonds between cations and anions together form chains and sheets.

A calculation below may use another cell or other axes, or relax the structure again.

## Magnetism of DyZnBi2Cl11, polymorph F2

These runs look for the magnetic ground state. They fix a Hubbard U, try several fillings of the open shells, and go on to compare spin orders where there are any to compare.

Starting structure, polymorph F2 (state F2-1), as r²SCAN+rVV10 relaxed it
atoms  volume (Å³ an atom)
60     26.104

Our DFT code, linear response in r²SCAN+U, polymorph F2, in a first state, with U in = Dy 4.0 eV, cell repeated 1×1×1
Crystal: 60 atoms, lattice volume = 1566.264 Å³
Dy (atom 48 and its equivalents): n₀ = 9.0143, χ₀ = -0.0235 eV⁻¹, χ = -0.0231 eV⁻¹, U = 0.720 eV
Dy (atom 49 and its equivalents): n₀ = 9.0153, χ₀ = -0.0235 eV⁻¹, χ = -0.0231 eV⁻¹, U = 0.709 eV
Dy (atom 50 and its equivalents): n₀ = 9.0153, χ₀ = -0.0235 eV⁻¹, χ = -0.0231 eV⁻¹, U = 0.708 eV
Dy (atom 51 and its equivalents): n₀ = 9.0143, χ₀ = -0.0235 eV⁻¹, χ = -0.0231 eV⁻¹, U = 0.720 eV

Mean energy of the shell's filled levels (eV), polymorph F2, and the U at which r²SCAN+U meets HSE06: U in + (HSE06 − at U in) / (at U in + 1 − at U in)
element  measured from                       HSE06   at U in  at U in + 1  U (eV)
Dy       the mean of the filled Cl p levels  -3.258  -3.473   -4.049       3.63

Our DFT code, linear response in r²SCAN+U, polymorph F2, in the lowest state of the search below, with U in = Dy 3.63 eV, cell repeated 1×1×1
Crystal: 60 atoms, lattice volume = 1566.264 Å³
Dy (atom 48 and its equivalents): n₀ = 9.0177, χ₀ = -0.0259 eV⁻¹, χ = -0.0253 eV⁻¹, U = 0.872 eV
Dy (atom 49 and its equivalents): n₀ = 9.0187, χ₀ = -0.0258 eV⁻¹, χ = -0.0253 eV⁻¹, U = 0.863 eV
Dy (atom 50 and its equivalents): n₀ = 9.0187, χ₀ = -0.0258 eV⁻¹, χ = -0.0252 eV⁻¹, U = 0.863 eV
Dy (atom 51 and its equivalents): n₀ = 9.0177, χ₀ = -0.0259 eV⁻¹, χ = -0.0253 eV⁻¹, U = 0.872 eV

Mean energy of the shell's filled levels (eV), polymorph F2, and the U at which r²SCAN+U meets HSE06: U in + (HSE06 − at U in) / (at U in + 1 − at U in)
element  measured from                       HSE06   at U in  at U in + 1  U (eV)
Dy       the mean of the filled Cl p levels  -3.258  -3.254   -3.837       3.64

U by element, polymorph F2. The U used comes from the state before the last search, as the mean over that element's sites, and the last column is how far it moves when recalculated in that search's lowest state
element  U used (eV)  from              change (eV)
Dy       3.63         matched to HSE06  0.01

Occupation-matrix control in r²SCAN+U, polymorph F2, Dy with 9 electrons: 37 of 37 starts converged (its two orbital bases give 37 distinct high-spin fillings), and the lowest 10 are listed.

start                                                                 above lowest (eV an ion)  gap (eV)  moments (μB)
↑ x3 y3 z3 x(y2-z2) y(z2-x2) z(x2-y2) xyz, ↓ x(y2-z2) xyz             0.0000                    2.77      Dy |m| 4.99 to 4.99
↑ x3 y3 z3 x(y2-z2) y(z2-x2) z(x2-y2) xyz, ↓ y(z2-x2) xyz             0.0000                    2.77      Dy |m| 4.99 to 4.99
↑ z3 xz2 yz2 z(x2-y2) xyz x(x2-3y2) y(3x2-y2), ↓ x(x2-3y2) y(3x2-y2)  0.0000                    2.77      Dy |m| 4.99 to 4.99
↑ z3 xz2 yz2 z(x2-y2) xyz x(x2-3y2) y(3x2-y2), ↓ xz2 y(3x2-y2)        0.0074                    2.71      Dy |m| 4.99 to 4.99
↑ z3 xz2 yz2 z(x2-y2) xyz x(x2-3y2) y(3x2-y2), ↓ xz2 yz2              0.0079                    2.71      Dy |m| 4.99 to 4.99
↑ z3 xz2 yz2 z(x2-y2) xyz x(x2-3y2) y(3x2-y2), ↓ yz2 x(x2-3y2)        0.0100                    2.71      Dy |m| 4.99 to 4.99
↑ x3 y3 z3 x(y2-z2) y(z2-x2) z(x2-y2) xyz, ↓ z3 z(x2-y2)              0.0126                    2.75      Dy |m| 4.99 to 4.99
↑ x3 y3 z3 x(y2-z2) y(z2-x2) z(x2-y2) xyz, ↓ x3 x(y2-z2)              0.0127                    2.75      Dy |m| 4.99 to 4.99
↑ x3 y3 z3 x(y2-z2) y(z2-x2) z(x2-y2) xyz, ↓ y3 y(z2-x2)              0.0243                    2.71      Dy |m| 4.99 to 4.99
↑ x3 y3 z3 x(y2-z2) y(z2-x2) z(x2-y2) xyz, ↓ x3 xyz                   0.0268                    2.74      Dy |m| 4.99 to 4.99

The routes to the ground state at that U, polymorph F2. Each is named for its start, which the run is free to leave. The fillings tried have the nominal charge's count of electrons, or one within an electron of it. Where none of them beat the state that the search began with, an element's lowest filling is that state's
route                          E (eV)         gap (eV)  moments (μB)
lowest of all                  -202830.59171  2.772     Dy +4.99,+4.99,+4.99,+4.99
each element's lowest filling  -202830.59143  2.766     Dy +4.99,+4.99,+4.99,+4.99
Our code's search              -202830.53333  2.709     Dy +4.99,+4.99,+4.99,+4.99
U-ramping                      not converged            none

Unlike fillings after relaxation of the cell and atoms in r²SCAN+U+D4, polymorph F2. The spin orders are calculated on filling 1
state      atoms  volume (Å³ an atom)  space group  E (eV)         gap (eV)  moments (μB)
filling 1  60     26.657               P2_1         -202836.31569  2.754     Dy +4.99,+4.99,+4.99,+4.99
filling 2  60     26.662               P2_1         -202836.28524  2.686     Dy +4.99,+4.99,+4.99,+4.99

The same in HSE06+D4, polymorph F2
state      E (eV)         gap (eV)  moments (μB)
filling 1  -202525.18287  4.03      Dy +4.99,+4.99,+4.99,+4.99
filling 2  -202525.18286  4.037     Dy +4.99,+4.99,+4.99,+4.99

The primitive cell to which the supercells and wavevectors below refer, and its spins, polymorph F2
a =   3.8311   0.0060   0.0081  (Å; length 3.831)
b =  -0.0301  20.7848   0.3083  (Å; length 20.787)
c =  -0.0267  -6.9484  19.9831  (Å; length 21.157)
element  fractional position   moment (μB)
Dy       0.8415 0.3506 0.5058  +4.99
Dy       0.3422 0.2174 0.6204  +4.99
Dy       0.8420 0.0926 0.7432  +4.99
Dy       0.3411 0.9592 0.8576  +4.99

Collinear spin orders in r²SCAN+U, polymorph F2, with the occupation matrices held (which in tests changed such energies by up to about a third): the lowest 14 of 26, each against parallel spins in its own supercell (rows of the matrix on the primitive cell)
supercell    spins     above parallel (meV a primitive cell)  gap (eV)
100/011/002  uuuddddu  -0.003                                 2.75
100/011/002  uududdud  0.171                                  2.76
100/010/001  uudd      0.173                                  2.76
100/011/002  uuuuddud  0.187                                  2.75
100/010/001  uuud      0.201                                  2.76
101/010/002  uuuduudd  0.259                                  2.76
100/011/002  udddduuu  0.398                                  2.75
100/010/001  uddu      0.403                                  2.76
100/011/002  uuddduuu  0.406                                  2.75
100/011/002  uudududd  0.409                                  2.76
100/011/002  uudddudu  0.410                                  2.75
100/010/001  uudu      0.411                                  2.76
101/010/002  uudduddu  0.417                                  2.76
100/011/002  uuuududd  0.423                                  2.75

The order that is called the lowest from here on, polymorph F2
uuuu in 100/010/001
It lies 0.003 meV a primitive cell above uuuddddu in 100/011/002, and is taken because a near-tie goes to the earlier supercell in a fixed list, and to parallel spins.

Heisenberg fit, E = −Σ J s·s′ over pairs of unit spins within 13.5 Å, polymorph F2: 26 orders, rms energy 0.434 meV, rms miss of an order that is left out 0.006 meV
pair   distance (Å)  pairs a cell  J (meV)         error (meV)
Dy–Dy  3.83–3.83     4             0.032           0.001
Dy–Dy  4.62–4.63     6             0.054           0.009
Dy–Dy  7.12–7.13     6             not determined
Dy–Dy  7.66–7.66     4             not determined
Dy–Dy  8.42–8.42     2             not determined
Dy–Dy  9.25–9.25     4             -0.000          0.001
Dy–Dy  10.46–10.47   6             not determined
Dy–Dy  11.38–11.39   4             not determined
Dy–Dy  11.49–11.49   4             not determined
Dy–Dy  12.65–12.65   2             0.000           0.001
Dy–Dy  12.78–12.78   2             -0.001          0.001

Our DFT code, HSE06, polymorph F2, the lowest order, run in supercell 100/011/002
Crystal: 120 atoms, lattice volume = 3198.858 Å³
Magnetization: 40.0000 μB (576.0000 up, 536.0000 down)
Absolute magnetization: 40.4932 μB (∫|ρ↑−ρ↓|, with the PAW one-centre terms)
E sigma→0 (E₀):  -405023.740382 eV

Our DFT code, HSE06, polymorph F2, a rival (uuuddddu in 100/011/002), run in supercell 100/011/002
Crystal: 120 atoms, lattice volume = 3198.858 Å³
Magnetization: 0.0000 μB (556.0000 up, 556.0000 down)
Absolute magnetization: 40.4932 μB (∫|ρ↑−ρ↓|, with the PAW one-centre terms)
E sigma→0 (E₀):  -405023.740383 eV

That rival above the lowest order, polymorph F2. It is the closest among the orders that fit one supercell with the lowest, kept their moments before the hybrid and differ from it in the fitted pairs' alignments. The hybrid's difference is rounded to a hundredth of a meV
functional  meV a primitive cell
r²SCAN+U    -0.003
HSE06       -0.000

Classical Monte Carlo on the fitted couplings, without anisotropy, polymorph F2. Those that aren't determined keep the damped fit's own values. The order parameter m is the root of the spins' share in their strongest wavevector, and the other columns are the largest cell's. χ is from the net moment's mean square with nothing subtracted, so in a cell with a net moment it grows with the cell
T (K)   m, 224 spins  m, 1280 spins  m, 4320 spins  C (k_B a spin)  χ (μB/T a spin)  net moment / saturation  wavevector
0.0225  0.722         0.602          0.645          1.00            2.46e+05         0.479                    0 0 0.167
0.0298  0.764         0.776          0.577          1.14            7.97e+04         0.312                    0 0 0.167
0.0395  0.785         0.634          0.485          1.04            8.79e+04         0.379                    0 0 0.167
0.0525  0.705         0.550          0.388          1.03            4.01e+04         0.294                    0 0 0.167
0.0697  0.632         0.467          0.348          0.90            2.57e+04         0.266                    0 0 0.333
0.0924  0.635         0.509          0.340          1.09            2.15e+04         0.284                    0 0.167 0.833
0.123   0.611         0.428          0.293          0.94            4.16e+03         0.139                    0 0 0.5
0.163   0.573         0.388          0.263          1.16            3.12e+03         0.142                    0 0.167 0.5

Peaks in that Monte Carlo, polymorph F2
spins  peak of m's variance (K)  maximum of smoothed C (K)  its height (k_B a spin)
224    0.05                      0.505                      1.32
1280   0.05                      0.354                      1.18
4320   0.07                      0.308                      1.27
peak of m's variance for 8 sets of couplings drawn from the fit's errors, each cooled through half as many temperatures, 224 spins (K): 0.03, 0.1, 0.04, 0.05, 0.12, 0.06, 0.17, 0.06
their standard deviation (K): 0.05
m at the lowest temperature (0.0225 K), from the smallest cell to the largest: 0.722, 0.602, 0.645
the largest cell's strongest wavevector at the 17 temperatures below the peak: 0 0 0.167 at 14; 0 0 0.333 at 2; 0 0 0 at 1
its highest m there: 0.664, too low to establish an order with one wavevector

The lowest order after its own relaxation in r²SCAN+U+D4, polymorph F2
state         atoms  volume (Å³ an atom)  space group  E (eV)         gap (eV)  moments (μB)
lowest order  60     26.657               P2_1         -202836.31569  2.754     Dy +4.99,+4.99,+4.99,+4.99



Our DFT code, the run with spin–orbit coupling, polymorph F2. Fully relativistic potentials give this energy a zero of its own.
r²SCAN+U gives a shell that isn't half full too little orbital moment, in an f shell by several times, so its orbital and total moments here are unreliable
Magnetization: |M| = 19.8112 μB,  M = (+19.8112, -0.0044, +0.0023) μB
E sigma→0 (E₀):  -202451.687180 eV
--- Hubbard shell moments (per corrected site; Tr N in electrons; μ in μ_B) ---
  shell 0 (Dy): Tr N=9.0176  μ_S=(+4.8704, -0.0000, +0.0000)  μ_L=(+0.6524, -0.0010, +0.0006)  μ=(+5.5228, -0.0010, +0.0006)
  shell 1 (Dy): Tr N=9.0110  μ_S=(+4.8766, -0.0004, -0.0007)  μ_L=(+0.4651, -0.0053, -0.0088)  μ=(+5.3418, -0.0057, -0.0095)
  shell 2 (Dy): Tr N=9.0126  μ_S=(+4.8760, -0.0006, +0.0005)  μ_L=(+0.7379, -0.0099, +0.0080)  μ=(+5.6139, -0.0105, +0.0085)
  shell 3 (Dy): Tr N=9.0116  μ_S=(+4.8770, -0.0032, +0.0026)  μ_L=(+0.7623, -0.0565, +0.0456)  μ=(+5.6392, -0.0597, +0.0481)

Our DFT code, high-frequency dielectric tensor by linear response in HSE06, polymorph F2, and the hybrid's share of exact exchange
  4.157    0.002    0.002
  0.002    3.494   -0.444
  0.002   -0.444    3.336
3 / trace = 3 / 10.988 = 0.273
Our DFT code warned that the k-mesh looks too coarse for this response.

On the structure relaxed in r2SCAN+EpsX+D4, polymorph F2 (60 atoms, P2_1, 26.613 Å³ an atom). The gaps are between the points of a coarse k-mesh, and so are upper limits
method and order              E (eV)         gap (eV)  net moment (μB)  moments (μB)
r2SCAN+EpsX+D4, lowest order  -202787.84326  5.425     20.0             Dy +5.00,+5.00,+5.00,+5.00
HSE06+D4, lowest order        -202525.17413  4.251     20.0             Dy +4.99,+4.99,+4.99,+4.99

The lowest order's own cell after that relaxation, and its moments over 0.3 μB, polymorph F2
a =   3.8737   0.0058   0.0076  (Å; length 3.874)
b =  -0.0313  20.6155   0.2033  (Å; length 20.617)
c =  -0.0290  -6.9918  19.9264  (Å; length 21.117)
element  fractional position   moment (μB)
Dy       0.8406 0.3499 0.5069  +5.00
Dy       0.3430 0.2164 0.6202  +5.00
Dy       0.8430 0.0934 0.7434  +5.00
Dy       0.3406 0.9599 0.8568  +5.00

### Limits

An order is the lowest only among the collinear ones that were tried, and on the one state of the open shells that they started from. Any temperature is for classical spins with fitted couplings. For an open f shell that isn't half filled, those leave out the shell's large anisotropy, and the temperature is no prediction.

## Thermal expansion and heat capacity of polymorph F2

The phonons here are calculated in the learned interatomic potential that was used for the structure search.

A harmonic crystal doesn't expand. A real one does because its frequencies change with strain, so that straining it can lower the phonons' free energy at the cost of some elastic energy. Two routes are taken. The first expands to first order about the static structure, which gives every direction. The second finds the least of the free energy over several volumes, which also gives the bulk modulus against temperature, but it keeps the static shape of the cell at each volume. Neither includes the change of frequency that the phonons' own amplitudes bring.

Polymorph F2 is an ensemble of orderings. The values are for ordering F2-176 (P1, 60 atoms) and ordering F2-32 (P1, 60 atoms), which stand for 52% and 46% of its weight at 300 K, each for itself and for any uncalculated orderings that are assigned to it. Its values are their averages with those weights, scaled to add up to one, at every temperature, and a spread is their weighted standard deviation. Each is a periodic ordering, so disorder within a crystal isn't included. The structure F2-1 wasn't calculated here. Its share is assigned to F2-32, which has nearly the same energy and volume in DFT.

### Ordering F2-176

The ordering (P1, 60 atoms) was taken from DFT and relaxed again in the learned potential, since phonons need a structure at rest in the forces that are used. Its volume went from 26.189 to 26.350 Å³ per atom, a change of 0.6%, and the furthest that an atom moved within the cell was 0.394 Å. The conventional cell is then a = 3.863, b = 20.893 and c = 20.769 Å, with α = 109.4°, β = 89.8° and γ = 89.8°.

The force constants come from moving each of the 60 atoms of the primitive cell by ±0.02 Å along three axes, in a supercell of 300 atoms whose shortest repeat is 19.3 Å. On a mesh of 20×4×4 wave vectors, which avoids Γ, the frequencies reach 9.84 THz and average 4.66 THz. As interpolated, the lowest is imaginary, at 0.51i THz, and the 0.15% of the modes that are imaginary or under 0.1 THz are left out of every sum.

The mesh's modes are spread as follows, per atom of the crystal. Each mode is divided among the elements by their shares of its kinetic energy.

| Frequency (THz) | All | Cl | Bi | Dy | Zn |
| --- | --- | --- | --- | --- | --- |
| 0.00 to 0.33 | 0.0058 | 0.0023 | 0.0019 | 0.0007 | 0.0009 |
| 0.33 to 0.66 | 0.0389 | 0.0118 | 0.0193 | 0.0028 | 0.0050 |
| 0.66 to 0.98 | 0.0959 | 0.0268 | 0.0544 | 0.0079 | 0.0069 |
| 0.98 to 1.31 | 0.1493 | 0.0353 | 0.0914 | 0.0116 | 0.0109 |
| 1.31 to 1.64 | 0.1227 | 0.0362 | 0.0439 | 0.0200 | 0.0226 |
| 1.64 to 1.97 | 0.1298 | 0.0527 | 0.0301 | 0.0314 | 0.0157 |
| 1.97 to 2.30 | 0.1048 | 0.0579 | 0.0232 | 0.0123 | 0.0114 |
| 2.30 to 2.62 | 0.0944 | 0.0530 | 0.0205 | 0.0169 | 0.0039 |
| 2.62 to 2.95 | 0.1051 | 0.0682 | 0.0189 | 0.0103 | 0.0077 |
| 2.95 to 3.28 | 0.1690 | 0.1249 | 0.0212 | 0.0119 | 0.0109 |
| 3.28 to 3.61 | 0.1744 | 0.1402 | 0.0089 | 0.0119 | 0.0133 |
| 3.61 to 3.93 | 0.1189 | 0.0988 | 0.0069 | 0.0058 | 0.0073 |
| 3.93 to 4.26 | 0.1578 | 0.1331 | 0.0065 | 0.0107 | 0.0075 |
| 4.26 to 4.59 | 0.1055 | 0.0919 | 0.0041 | 0.0054 | 0.0041 |
| 4.59 to 4.92 | 0.1028 | 0.0943 | 0.0039 | 0.0045 | 0.0001 |
| 4.92 to 5.25 | 0.1016 | 0.0952 | 0.0036 | 0.0028 | 0.0001 |
| 5.25 to 5.57 | 0.0992 | 0.0940 | 0.0025 | 0.0026 | 0.0000 |
| 5.57 to 5.90 | 0.1004 | 0.0951 | 0.0017 | 0.0035 | 0.0000 |
| 5.90 to 6.23 | 0.1001 | 0.0938 | 0.0012 | 0.0051 | 0.0001 |
| 6.23 to 6.56 | 0.0813 | 0.0744 | 0.0012 | 0.0055 | 0.0001 |
| 6.56 to 6.89 | 0.0642 | 0.0587 | 0.0010 | 0.0025 | 0.0020 |
| 6.89 to 7.21 | 0.1163 | 0.1031 | 0.0025 | 0.0028 | 0.0078 |
| 7.21 to 7.54 | 0.1389 | 0.1179 | 0.0033 | 0.0047 | 0.0129 |
| 7.54 to 7.87 | 0.1475 | 0.1246 | 0.0050 | 0.0038 | 0.0141 |
| 7.87 to 8.20 | 0.0781 | 0.0705 | 0.0046 | 0.0008 | 0.0022 |
| 8.20 to 8.53 | 0.0833 | 0.0744 | 0.0058 | 0.0003 | 0.0028 |
| 8.53 to 8.85 | 0.1052 | 0.0891 | 0.0064 | 0.0003 | 0.0094 |
| 8.85 to 9.18 | 0.0594 | 0.0465 | 0.0034 | 0.0002 | 0.0093 |
| 9.18 to 9.51 | 0.0122 | 0.0094 | 0.0008 | 0.0000 | 0.0019 |
| 9.51 to 9.84 | 0.0333 | 0.0243 | 0.0000 | 0.0000 | 0.0090 |

#### Heat capacity and entropy

With x = hν/kT, a mode adds k·x²eˣ/(eˣ − 1)² to the heat capacity, k[x/(eˣ − 1) − ln(1 − e⁻ˣ)] to the entropy, and hν/2 + kT ln(1 − e⁻ˣ) to the free energy. These are averaged over the mesh, and given per atom. The mean square frequency is 27.96 THz², which corresponds to a Debye temperature of (h/k)·√(5⟨ν²⟩/3) = 328 K.

| T (K) | Free energy (meV) | Energy (meV) | Entropy (k) | Cv (k) | Cv (J/(g K)) |
| --- | --- | --- | --- | --- | --- |
| 0 | 28.92 | 28.92 | 0.0000 | 0.0000 | 0.0000 |
| 30 | 28.63 | 29.49 | 0.3338 | 0.5677 | 0.0684 |
| 40 | 28.26 | 30.09 | 0.5320 | 0.8217 | 0.0989 |
| 50 | 27.71 | 30.91 | 0.7419 | 1.0659 | 0.1283 |
| 75 | 25.53 | 33.79 | 1.2784 | 1.5932 | 0.1918 |
| 100 | 22.22 | 37.67 | 1.7928 | 1.9790 | 0.2383 |
| 125 | 17.84 | 42.24 | 2.2649 | 2.2448 | 0.2703 |
| 150 | 12.49 | 47.28 | 2.6913 | 2.4268 | 0.2922 |
| 200 | −0.73 | 58.26 | 3.4226 | 2.6439 | 0.3184 |
| 250 | −16.82 | 69.92 | 4.0263 | 2.7597 | 0.3323 |
| 300 | −35.29 | 81.97 | 4.5360 | 2.8274 | 0.3404 |
| 350 | −55.81 | 94.25 | 4.9752 | 2.8700 | 0.3456 |
| 400 | −78.09 | 106.68 | 5.3604 | 2.8984 | 0.3490 |
| 450 | −101.94 | 119.21 | 5.7030 | 2.9182 | 0.3514 |
| 500 | −127.19 | 131.82 | 6.0113 | 2.9326 | 0.3531 |
| 600 | −181.37 | 157.18 | 6.5478 | 2.9515 | 0.3554 |
| 700 | −239.80 | 182.67 | 7.0037 | 2.9630 | 0.3568 |
| 800 | −301.90 | 208.24 | 7.3999 | 2.9706 | 0.3577 |
| 900 | −367.21 | 233.86 | 7.7501 | 2.9758 | 0.3583 |
| 1000 | −435.37 | 259.52 | 8.0638 | 2.9795 | 0.3588 |

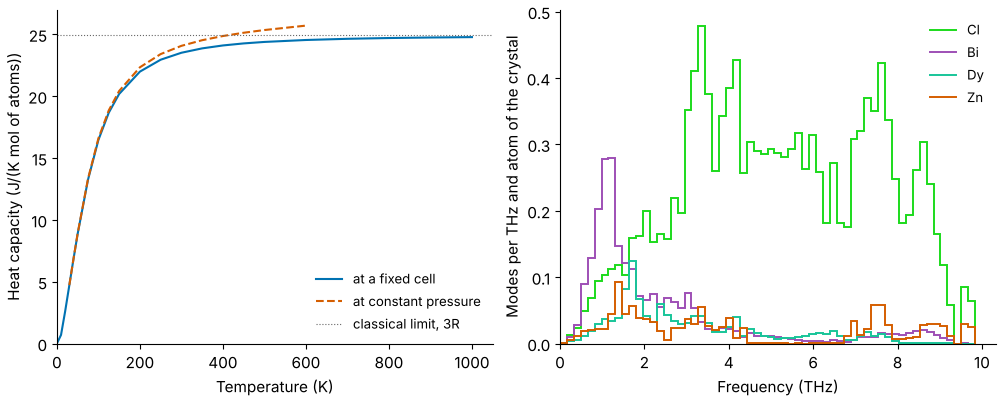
The lattice's heat capacity in ordering F2-176 (left), and the density of the phonons from which it comes, divided among the elements by their shares of each mode's kinetic energy (right). The curve at constant pressure ends before the strain from warming passes 1.7% in the mean or 3% in one direction.

#### Stiffness

The cell was strained by ±0.6% in each of the six Voigt directions, with shears as engineering strains, and its atoms were relaxed each time. x, y and z are the Cartesian axes in which the conventional cell's unit vectors are a = (−1.000, −0.003, −0.004), b = (0.000, 0.335, −0.942), c = (0.000, −1.000, −0.003). Stresses are in GPa, and positive in tension.

| Strain | xx | yy | zz | yz | xz | xy | Energy (meV/atom) | Largest shift (Å) |
| --- | --- | --- | --- | --- | --- | --- | --- | --- |
| +xx | 0.319 | 0.066 | 0.049 | −0.015 | 0.000 | 0.001 | 0.161 | 0.033 |
| −xx | −0.336 | −0.070 | −0.053 | 0.016 | −0.001 | −0.001 | 0.167 | 0.026 |
| +yy | 0.065 | 0.115 | 0.067 | −0.029 | −0.001 | 0.000 | 0.060 | 0.038 |
| −yy | −0.071 | −0.129 | −0.077 | 0.034 | 0.001 | 0.000 | 0.065 | 0.029 |
| +zz | 0.047 | 0.067 | 0.093 | −0.007 | −0.002 | 0.001 | 0.047 | 0.060 |
| −zz | −0.054 | −0.077 | −0.105 | 0.008 | 0.001 | 0.000 | 0.053 | 0.048 |
| +yz | −0.016 | −0.034 | −0.008 | 0.062 | 0.000 | 0.001 | 0.033 | 0.023 |
| −yz | 0.015 | 0.028 | 0.007 | −0.058 | 0.000 | −0.002 | 0.029 | 0.039 |
| +xz | 0.000 | −0.002 | −0.002 | 0.001 | 0.046 | −0.037 | 0.025 | 0.043 |
| −xz | −0.002 | 0.000 | −0.001 | 0.000 | −0.047 | 0.037 | 0.025 | 0.040 |
| +xy | 0.000 | −0.001 | −0.001 | 0.001 | −0.038 | 0.090 | 0.047 | 0.015 |
| −xy | −0.002 | −0.002 | −0.001 | −0.001 | 0.037 | −0.090 | 0.047 | 0.015 |

Each column of the stiffness is the difference between two such stresses over 0.012. So C₁₁ = (0.319 − (−0.336))/0.012 = 54.6 GPa. Making the matrix symmetric and giving it the relaxed structure's symmetry changes no entry by more than 0.1 GPa.

| C (GPa) | xx | yy | zz | yz | xz | xy |
| --- | --- | --- | --- | --- | --- | --- |
| xx | 54.6 | 11.4 | 8.5 | −2.5 | 0.1 | 0.1 |
| yy | 11.4 | 20.3 | 12.0 | −5.2 | −0.2 | 0.0 |
| zz | 8.5 | 12.0 | 16.5 | −1.2 | −0.2 | 0.1 |
| yz | −2.5 | −5.2 | −1.2 | 10.0 | 0.0 | 0.2 |
| xz | 0.1 | −0.2 | −0.2 | 0.0 | 7.7 | −6.2 |
| xy | 0.1 | 0.0 | 0.1 | 0.2 | −6.2 | 15.0 |

Its least eigenvalue is 4.2 GPa, so it resists every strain. Its inverse is the compliance S, and one over the sum of S's upper left nine entries is the static bulk modulus under even pressure, 13.6 GPa.

#### Grüneisen parameters

The force constants were calculated again in each of the twelve strained cells. A mode with eigenvector e and angular frequency ω then has γᵢ = −⟨e|∂D/∂εᵢ|e⟩/(2ω²) = −∂ln ω/∂εᵢ, where D is the dynamical matrix, and its volume parameter is the mean of γ along x, y and z. The optical modes at Γ are these. Modes within 0.005 THz share their mean. No separate long-range electric term is added to the phonons, so the splitting of longitudinal from transverse optical modes is missing at Γ and rough near it.

| Mode | THz | Mostly | γ xx | γ yy | γ zz | γ volume |
| --- | --- | --- | --- | --- | --- | --- |
| 4 | 0.28 | Cl 49% | −1.58 | 11.61 | −12.46 | −0.81 |
| 5 | 0.44 | Cl 39% | 5.41 | 6.85 | 10.79 | 7.69 |
| 6 | 0.48 | Cl 44% | 6.62 | 10.57 | 8.85 | 8.68 |
| 7 | 0.51 | Cl 45% | 1.08 | 4.11 | 2.22 | 2.47 |
| 8 | 0.59 | Cl 45% | 4.17 | 7.19 | 8.09 | 6.49 |
| 9 | 0.63 | Bi 48% | 0.44 | 3.12 | 4.26 | 2.61 |
| 10 | 0.70 | Bi 51% | −0.32 | 2.00 | 2.98 | 1.55 |
| 11 | 0.72 | Bi 49% | 0.35 | 2.21 | 3.08 | 1.88 |
| 12 | 0.73 | Bi 48% | 1.31 | 2.78 | 2.71 | 2.27 |
| 13 | 0.76 | Bi 60% | 0.52 | 2.18 | 2.17 | 1.62 |
| 14 | 0.76 | Bi 52% | 0.52 | 2.18 | 2.17 | 1.62 |
| 15 | 0.79 | Bi 51% | 0.63 | 2.86 | 3.36 | 2.28 |
| 16 | 0.85 | Bi 47% | −0.67 | 3.21 | 1.67 | 1.40 |
| 17 | 0.88 | Bi 45% | 1.42 | 3.85 | 3.63 | 2.96 |
| 18 | 0.88 | Bi 44% | 1.42 | 3.85 | 3.63 | 2.96 |
| 19 | 0.91 | Bi 47% | 1.78 | 3.99 | 3.79 | 3.19 |
| 20 | 0.98 | Bi 57% | 0.46 | 2.98 | 2.11 | 1.85 |
| 21 | 1.03 | Bi 72% | −1.10 | 0.10 | 1.15 | 0.05 |
| 22 | 1.13 | Bi 56% | 0.40 | 1.85 | 2.52 | 1.59 |
| 23 | 1.14 | Bi 60% | 0.06 | 1.77 | 1.95 | 1.26 |
| 24 | 1.17 | Bi 50% | 0.13 | 1.83 | 2.33 | 1.43 |
| 25 | 1.19 | Cl 46% | 2.12 | 3.72 | 3.80 | 3.21 |
| 26 | 1.28 | Cl 42% | 1.17 | 2.11 | 2.64 | 1.97 |
| 27 | 1.30 | Bi 41% | 0.20 | 1.60 | 1.77 | 1.19 |
| 28 | 1.31 | Cl 37% | 1.85 | 3.67 | 2.94 | 2.82 |
| 29 | 1.37 | Bi 32% | 1.65 | 2.69 | 2.78 | 2.37 |
| 30 | 1.39 | Bi 38% | 1.37 | 2.99 | 3.74 | 2.70 |
| 31 | 1.41 | Zn 52% | 0.22 | 1.85 | 0.50 | 0.86 |
| 32 | 1.44 | Zn 41% | 0.33 | 1.21 | 0.66 | 0.74 |
| 33 | 1.47 | Bi 31% | 0.08 | 0.89 | 0.75 | 0.58 |
| 34 | 1.48 | Bi 36% | 0.77 | 1.58 | 1.15 | 1.17 |
| 35 | 1.49 | Bi 52% | 0.77 | 1.58 | 1.15 | 1.17 |
| 36 | 1.55 | Dy 36% | 0.18 | 0.86 | 0.88 | 0.64 |
| 37 | 1.57 | Bi 48% | −1.60 | −0.12 | 0.25 | −0.49 |
| 38 | 1.58 | Bi 45% | −1.20 | −0.38 | −0.13 | −0.57 |
| 39 | 1.67 | Dy 35% | −0.12 | 0.99 | 0.78 | 0.55 |
| 40 | 1.68 | Cl 77% | −1.10 | 0.78 | 0.48 | 0.05 |
| 41 | 1.68 | Cl 64% | −1.11 | 0.69 | 0.49 | 0.02 |
| 42 | 1.69 | Cl 69% | −1.34 | 0.70 | 0.38 | −0.09 |
| 43 | 1.94 | Cl 40% | −3.12 | 1.69 | 1.21 | −0.07 |
| 44 | 2.06 | Bi 54% | 0.10 | 4.06 | 1.97 | 2.04 |
| 45 | 2.08 | Bi 59% | 0.36 | 4.54 | 2.18 | 2.36 |
| 46 | 2.15 | Cl 69% | 0.83 | 3.89 | 2.37 | 2.36 |
| 47 | 2.17 | Cl 70% | 1.18 | 4.81 | 1.64 | 2.54 |
| 48 | 2.37 | Cl 87% | 0.76 | 1.63 | 0.17 | 0.85 |
| 49 | 2.53 | Bi 35% | −0.67 | 5.06 | 2.51 | 2.30 |
| 50 | 2.68 | Bi 37% | −0.97 | 3.94 | 2.12 | 1.70 |
| 51 | 2.74 | Cl 77% | −0.18 | 0.11 | 0.00 | −0.02 |
| 52 | 2.75 | Cl 76% | −0.45 | 0.06 | −0.03 | −0.14 |
| 53 | 2.80 | Cl 82% | 0.57 | 0.83 | 1.31 | 0.90 |
| 54 | 2.94 | Cl 55% | −1.13 | 3.78 | 2.17 | 1.61 |
| 55 | 3.01 | Cl 74% | 0.49 | 0.93 | 0.36 | 0.59 |
| 56 | 3.05 | Cl 85% | 0.98 | 0.97 | 0.87 | 0.94 |
| 57 | 3.08 | Cl 75% | −0.01 | 0.40 | 0.45 | 0.28 |
| 58 | 3.10 | Cl 92% | 2.37 | 1.89 | 1.45 | 1.90 |
| 59 | 3.13 | Cl 83% | 0.16 | 0.16 | 0.30 | 0.21 |
| 60 | 3.15 | Cl 81% | −0.37 | −0.29 | 0.26 | −0.13 |
| 61 | 3.19 | Cl 83% | 0.22 | 0.17 | 0.33 | 0.24 |
| 62 | 3.22 | Cl 85% | 1.54 | 0.75 | 0.55 | 0.95 |
| 63 | 3.28 | Cl 81% | 1.06 | 0.55 | 0.54 | 0.71 |
| 64 | 3.30 | Cl 71% | 0.99 | 0.91 | 0.73 | 0.88 |
| 65 | 3.31 | Cl 71% | 0.85 | 0.83 | 0.33 | 0.67 |
| 66 | 3.33 | Cl 83% | 1.29 | 0.95 | 0.45 | 0.90 |
| 67 | 3.34 | Cl 86% | 1.01 | 0.73 | 0.55 | 0.76 |
| 68 | 3.38 | Cl 84% | 1.16 | 0.75 | 0.48 | 0.80 |
| 69 | 3.41 | Cl 81% | 1.24 | 1.08 | 0.94 | 1.09 |
| 70 | 3.43 | Cl 81% | −0.35 | 0.32 | 0.54 | 0.17 |
| 71 | 3.44 | Cl 84% | 1.24 | 1.14 | 0.89 | 1.09 |
| 72 | 3.48 | Cl 89% | 1.27 | 0.96 | 0.86 | 1.03 |
| 73 | 3.49 | Cl 87% | 0.99 | 1.16 | 0.85 | 1.00 |
| 74 | 3.53 | Cl 87% | 0.96 | 0.95 | 0.83 | 0.91 |
| 75 | 3.57 | Cl 85% | 0.90 | 1.26 | 1.01 | 1.06 |
| 76 | 3.60 | Cl 85% | 0.74 | 0.86 | 0.63 | 0.74 |
| 77 | 3.66 | Cl 89% | 1.34 | 1.27 | 0.49 | 1.03 |
| 78 | 3.71 | Cl 86% | 0.56 | 0.65 | 0.64 | 0.62 |
| 79 | 3.76 | Cl 86% | 1.19 | 1.16 | 0.40 | 0.91 |
| 80 | 3.82 | Cl 88% | 0.45 | 1.16 | 0.53 | 0.71 |
| 81 | 3.88 | Cl 89% | 0.70 | 1.71 | 0.50 | 0.97 |
| 82 | 3.92 | Cl 82% | 0.45 | 2.27 | 1.22 | 1.31 |
| 83 | 3.98 | Cl 88% | 0.91 | 1.03 | 0.69 | 0.88 |
| 84 | 4.02 | Cl 88% | 1.55 | 1.21 | 0.67 | 1.15 |
| 85 | 4.09 | Cl 90% | 1.01 | 1.12 | 0.76 | 0.96 |
| 86 | 4.13 | Cl 90% | 0.25 | 1.63 | 0.61 | 0.83 |
| 87 | 4.20 | Cl 91% | 0.42 | 1.48 | 0.92 | 0.94 |
| 88 | 4.23 | Cl 92% | 1.40 | 0.95 | 0.73 | 1.03 |
| 89 | 4.31 | Cl 94% | 1.62 | 1.15 | 0.93 | 1.24 |
| 90 | 4.32 | Cl 90% | 1.62 | 1.15 | 0.93 | 1.24 |
| 91 | 4.43 | Cl 97% | 2.38 | 2.55 | 1.36 | 2.10 |
| 92 | 4.48 | Cl 89% | 1.23 | 0.95 | 0.70 | 0.96 |
| 93 | 4.53 | Cl 95% | 1.05 | 0.94 | 1.19 | 1.06 |
| 94 | 4.57 | Cl 97% | 1.84 | 2.51 | 1.33 | 1.90 |
| 95 | 4.65 | Cl 91% | 0.59 | 2.78 | 1.31 | 1.56 |
| 96 | 4.72 | Cl 96% | 2.21 | 1.50 | 1.17 | 1.63 |
| 97 | 4.74 | Cl 93% | 0.83 | 1.22 | 0.90 | 0.99 |
| 98 | 4.81 | Cl 93% | 0.59 | 1.71 | 1.23 | 1.17 |
| 99 | 4.82 | Cl 96% | 1.46 | 1.63 | 1.00 | 1.36 |
| 100 | 4.91 | Cl 97% | 1.55 | 1.03 | 1.01 | 1.20 |
| 101 | 4.95 | Cl 97% | 1.61 | 1.67 | 1.02 | 1.43 |
| 102 | 4.95 | Cl 97% | 1.61 | 1.67 | 1.02 | 1.43 |
| 103 | 4.98 | Cl 96% | 1.10 | 1.45 | 1.10 | 1.22 |
| 104 | 5.02 | Cl 97% | 1.47 | 1.02 | 0.94 | 1.14 |
| 105 | 5.04 | Cl 98% | 0.77 | 0.89 | 1.13 | 0.93 |
| 106 | 5.06 | Cl 97% | 1.09 | 1.58 | 1.02 | 1.23 |
| 107 | 5.08 | Cl 96% | 1.22 | 1.88 | 1.17 | 1.42 |
| 108 | 5.10 | Cl 98% | 1.22 | 1.04 | 0.76 | 1.01 |
| 109 | 5.15 | Cl 96% | 1.48 | 1.25 | 0.96 | 1.23 |
| 110 | 5.17 | Cl 99% | 1.32 | 0.76 | 0.79 | 0.96 |
| 111 | 5.20 | Cl 96% | 1.67 | 0.98 | 0.92 | 1.19 |
| 112 | 5.25 | Cl 95% | 1.02 | 1.45 | 1.03 | 1.17 |
| 113 | 5.27 | Cl 96% | 1.75 | 1.67 | 1.03 | 1.48 |
| 114 | 5.34 | Cl 97% | 0.46 | 1.51 | 0.89 | 0.96 |
| 115 | 5.49 | Cl 93% | 0.00 | 1.82 | 1.03 | 0.95 |
| 116 | 5.66 | Cl 95% | 0.27 | 0.56 | 0.62 | 0.48 |
| 117 | 5.69 | Cl 95% | 0.48 | 1.55 | 0.77 | 0.93 |
| 118 | 5.73 | Cl 95% | 0.39 | 1.41 | 0.79 | 0.86 |
| 119 | 5.80 | Cl 89% | 1.31 | 0.43 | 0.38 | 0.70 |
| 120 | 5.94 | Cl 93% | 0.81 | 1.14 | 0.59 | 0.85 |
| 121 | 5.95 | Cl 93% | 1.04 | 1.63 | 0.64 | 1.10 |
| 122 | 6.04 | Cl 93% | 0.94 | 1.19 | 0.76 | 0.97 |
| 123 | 6.17 | Cl 90% | 1.38 | 0.72 | 0.80 | 0.97 |
| 124 | 6.18 | Cl 91% | 1.05 | 0.81 | 0.50 | 0.79 |
| 125 | 6.19 | Cl 92% | 0.61 | 0.59 | 0.43 | 0.54 |
| 126 | 6.33 | Cl 93% | 0.64 | 0.63 | 0.38 | 0.55 |
| 127 | 6.36 | Cl 91% | 0.94 | 0.53 | 0.54 | 0.67 |
| 128 | 6.42 | Cl 93% | 0.70 | 0.43 | 0.50 | 0.54 |
| 129 | 6.47 | Cl 86% | 1.08 | 0.24 | 0.31 | 0.55 |
| 130 | 6.48 | Cl 94% | 0.44 | 0.50 | 0.54 | 0.49 |
| 131 | 6.51 | Cl 87% | 0.90 | 0.26 | 0.34 | 0.50 |
| 132 | 6.63 | Cl 85% | 0.79 | 0.19 | 0.31 | 0.43 |
| 133 | 6.89 | Cl 88% | 1.12 | 0.15 | 0.11 | 0.46 |
| 134 | 6.93 | Cl 85% | 0.72 | 0.18 | 0.24 | 0.38 |
| 135 | 6.99 | Cl 87% | 0.13 | −0.81 | −0.22 | −0.30 |
| 136 | 7.03 | Cl 90% | 0.62 | −0.39 | −0.07 | 0.05 |
| 137 | 7.08 | Cl 85% | 0.86 | 0.13 | 0.07 | 0.35 |
| 138 | 7.14 | Cl 89% | 0.36 | −0.21 | −0.11 | 0.01 |
| 139 | 7.19 | Cl 90% | 0.13 | −0.27 | −0.13 | −0.09 |
| 140 | 7.21 | Cl 91% | 0.09 | −0.51 | −0.13 | −0.18 |
| 141 | 7.26 | Cl 91% | 0.16 | −0.53 | 0.01 | −0.12 |
| 142 | 7.32 | Cl 90% | −0.02 | −0.71 | −0.13 | −0.28 |
| 143 | 7.41 | Cl 91% | 0.80 | 0.42 | 0.35 | 0.52 |
| 144 | 7.43 | Cl 90% | 0.81 | 0.47 | 0.50 | 0.60 |
| 145 | 7.53 | Cl 85% | 0.69 | −0.36 | −0.02 | 0.10 |
| 146 | 7.55 | Cl 80% | 1.09 | −0.16 | 0.01 | 0.31 |
| 147 | 7.56 | Cl 79% | 1.34 | 0.07 | 0.13 | 0.51 |
| 148 | 7.61 | Cl 86% | 0.27 | −0.67 | −0.07 | −0.16 |
| 149 | 7.65 | Cl 71% | 1.79 | 0.45 | 0.37 | 0.87 |
| 150 | 7.67 | Cl 88% | 0.04 | −0.68 | −0.07 | −0.24 |
| 151 | 7.70 | Cl 73% | 1.85 | 0.68 | 0.61 | 1.05 |
| 152 | 7.72 | Cl 85% | 0.89 | 0.00 | 0.09 | 0.33 |
| 153 | 7.74 | Cl 74% | 1.61 | 0.63 | 0.28 | 0.84 |
| 154 | 7.79 | Cl 75% | 1.56 | 0.62 | 0.19 | 0.79 |
| 155 | 7.82 | Cl 88% | 0.39 | 0.11 | 0.16 | 0.22 |
| 156 | 7.85 | Cl 87% | 0.06 | −0.10 | −0.10 | −0.05 |
| 157 | 7.90 | Cl 92% | 0.32 | −0.10 | 0.01 | 0.08 |
| 158 | 7.97 | Cl 90% | −0.09 | −0.20 | −0.01 | −0.10 |
| 159 | 8.13 | Cl 78% | −0.06 | −0.31 | −0.14 | −0.17 |
| 160 | 8.18 | Cl 91% | −0.10 | −0.21 | −0.05 | −0.12 |
| 161 | 8.21 | Cl 89% | −0.07 | −0.07 | 0.00 | −0.05 |
| 162 | 8.27 | Cl 83% | −0.27 | −0.26 | −0.14 | −0.22 |
| 163 | 8.32 | Cl 91% | −0.60 | −0.62 | −0.18 | −0.46 |
| 164 | 8.34 | Cl 90% | −0.36 | −0.16 | 0.02 | −0.17 |
| 165 | 8.37 | Cl 95% | 0.07 | 0.15 | 0.24 | 0.15 |
| 166 | 8.40 | Cl 90% | −0.36 | −0.15 | −0.03 | −0.18 |
| 167 | 8.45 | Cl 96% | 0.29 | 0.55 | 0.47 | 0.44 |
| 168 | 8.49 | Cl 98% | 0.25 | 0.58 | 0.40 | 0.41 |
| 169 | 8.53 | Cl 89% | −0.32 | −0.11 | 0.03 | −0.13 |
| 170 | 8.60 | Cl 87% | −0.48 | −0.28 | −0.08 | −0.28 |
| 171 | 8.64 | Cl 86% | −0.55 | −0.11 | −0.06 | −0.24 |
| 172 | 8.72 | Cl 83% | −0.37 | −0.09 | −0.04 | −0.17 |
| 173 | 8.77 | Cl 85% | −0.42 | −0.15 | −0.01 | −0.19 |
| 174 | 8.82 | Cl 74% | −0.09 | −0.16 | 0.00 | −0.08 |
| 175 | 8.87 | Cl 77% | −0.23 | −0.12 | −0.04 | −0.13 |
| 176 | 8.91 | Cl 72% | 0.00 | −0.11 | 0.06 | −0.01 |
| 177 | 9.18 | Cl 67% | 0.04 | 0.06 | 0.10 | 0.07 |
| 178 | 9.28 | Cl 66% | 0.08 | 0.09 | 0.18 | 0.12 |
| 179 | 9.78 | Cl 70% | 0.42 | 0.14 | 0.22 | 0.26 |
| 180 | 9.84 | Cl 70% | 0.41 | 0.16 | 0.26 | 0.28 |

Over the whole mesh, with the branches numbered by frequency at each wave vector:

| Branch | Range (THz) | Mean γ | Its standard deviation | Heat capacity at 300 K (k) | Mostly |
| --- | --- | --- | --- | --- | --- |
| 1 | 0.51i to 0.66 | −0.57 | 4.05 | 0.824 | Bi 71% |
| 2 | 0.34i to 0.78 | 2.81 | 4.71 | 0.905 | Bi 66% |
| 3 | 0.20 to 0.95 | 1.40 | 1.44 | 0.999 | Bi 61% |
| 4 | 0.28 to 1.05 | 1.92 | 1.64 | 0.999 | Bi 56% |
| 5 | 0.34 to 1.08 | 2.24 | 1.77 | 0.998 | Bi 59% |
| 6 | 0.43 to 1.09 | 1.91 | 1.32 | 0.998 | Bi 59% |
| 7 | 0.45 to 1.16 | 1.92 | 1.54 | 0.998 | Bi 60% |
| 8 | 0.50 to 1.17 | 1.81 | 1.05 | 0.998 | Bi 60% |
| 9 | 0.54 to 1.19 | 1.60 | 0.85 | 0.998 | Bi 61% |
| 10 | 0.63 to 1.21 | 1.50 | 0.64 | 0.998 | Bi 63% |
| 11 | 0.66 to 1.23 | 1.57 | 0.74 | 0.998 | Bi 62% |
| 12 | 0.70 to 1.25 | 1.53 | 0.74 | 0.998 | Bi 59% |
| 13 | 0.74 to 1.28 | 1.50 | 0.70 | 0.997 | Bi 60% |
| 14 | 0.77 to 1.36 | 1.56 | 0.58 | 0.997 | Bi 58% |
| 15 | 0.80 to 1.42 | 1.38 | 0.79 | 0.997 | Bi 46% |
| 16 | 0.85 to 1.46 | 1.24 | 0.76 | 0.997 | Bi 40% |
| 17 | 0.88 to 1.48 | 1.27 | 0.74 | 0.996 | Bi 42% |
| 18 | 0.91 to 1.62 | 1.30 | 0.78 | 0.996 | Bi 38% |
| 19 | 0.93 to 1.69 | 1.13 | 0.90 | 0.996 | Cl 31% |
| 20 | 0.97 to 1.76 | 1.09 | 0.85 | 0.995 | Cl 31% |
| 21 | 1.03 to 1.81 | 0.97 | 0.87 | 0.995 | Cl 30% |
| 22 | 1.08 to 1.83 | 1.02 | 0.78 | 0.995 | Cl 31% |
| 23 | 1.11 to 1.83 | 1.03 | 0.80 | 0.995 | Cl 31% |
| 24 | 1.18 to 1.85 | 1.13 | 0.78 | 0.995 | Cl 33% |
| 25 | 1.20 to 1.92 | 1.60 | 0.44 | 0.994 | Cl 48% |
| 26 | 1.24 to 1.99 | 1.61 | 0.43 | 0.994 | Cl 49% |
| 27 | 1.28 to 2.06 | 1.12 | 0.68 | 0.994 | Cl 34% |
| 28 | 1.32 to 2.08 | 1.66 | 0.35 | 0.993 | Cl 56% |
| 29 | 1.35 to 2.09 | 1.57 | 0.29 | 0.993 | Cl 53% |
| 30 | 1.39 to 2.11 | 1.60 | 0.28 | 0.993 | Cl 47% |
| 31 | 1.43 to 2.18 | 1.04 | 0.58 | 0.992 | Cl 43% |
| 32 | 1.45 to 2.19 | 1.00 | 0.58 | 0.992 | Cl 46% |
| 33 | 1.47 to 2.31 | 1.28 | 0.28 | 0.992 | Cl 44% |
| 34 | 1.49 to 2.34 | 1.29 | 0.37 | 0.991 | Cl 41% |
| 35 | 1.51 to 2.38 | 1.18 | 0.57 | 0.991 | Cl 57% |
| 36 | 1.55 to 2.46 | 1.04 | 0.54 | 0.990 | Cl 50% |
| 37 | 1.59 to 2.54 | 1.31 | 0.58 | 0.990 | Cl 54% |
| 38 | 1.61 to 2.58 | 1.28 | 0.64 | 0.990 | Cl 58% |
| 39 | 1.67 to 2.63 | 1.27 | 0.71 | 0.989 | Cl 61% |
| 40 | 1.69 to 2.67 | 1.04 | 0.62 | 0.989 | Cl 63% |
| 41 | 1.69 to 2.70 | 1.30 | 0.71 | 0.988 | Cl 54% |
| 42 | 1.71 to 2.73 | 1.19 | 0.54 | 0.988 | Cl 51% |
| 43 | 1.81 to 2.77 | 1.23 | 0.55 | 0.987 | Cl 56% |
| 44 | 1.93 to 2.80 | 1.43 | 0.43 | 0.987 | Cl 53% |
| 45 | 2.09 to 2.85 | 1.44 | 0.32 | 0.986 | Cl 62% |
| 46 | 2.16 to 2.91 | 1.63 | 0.64 | 0.986 | Cl 58% |
| 47 | 2.18 to 2.96 | 1.34 | 0.45 | 0.985 | Cl 57% |
| 48 | 2.37 to 3.00 | 1.20 | 0.44 | 0.985 | Cl 57% |
| 49 | 2.46 to 3.01 | 1.36 | 0.45 | 0.984 | Cl 52% |
| 50 | 2.52 to 3.05 | 1.22 | 0.35 | 0.983 | Cl 54% |
| 51 | 2.62 to 3.07 | 0.93 | 0.38 | 0.983 | Cl 64% |
| 52 | 2.73 to 3.10 | 1.07 | 0.47 | 0.982 | Cl 60% |
| 53 | 2.81 to 3.11 | 0.87 | 0.26 | 0.981 | Cl 72% |
| 54 | 2.90 to 3.13 | 0.92 | 0.42 | 0.981 | Cl 70% |
| 55 | 2.98 to 3.14 | 0.77 | 0.35 | 0.980 | Cl 71% |
| 56 | 3.03 to 3.16 | 0.94 | 0.32 | 0.980 | Cl 73% |
| 57 | 3.08 to 3.19 | 1.14 | 0.42 | 0.979 | Cl 77% |
| 58 | 3.10 to 3.22 | 1.22 | 0.36 | 0.979 | Cl 79% |
| 59 | 3.12 to 3.25 | 0.98 | 0.29 | 0.979 | Cl 78% |
| 60 | 3.16 to 3.28 | 0.93 | 0.31 | 0.978 | Cl 79% |
| 61 | 3.20 to 3.35 | 0.97 | 0.24 | 0.978 | Cl 79% |
| 62 | 3.22 to 3.37 | 0.91 | 0.22 | 0.977 | Cl 76% |
| 63 | 3.26 to 3.39 | 0.86 | 0.27 | 0.977 | Cl 75% |
| 64 | 3.28 to 3.40 | 0.97 | 0.19 | 0.976 | Cl 80% |
| 65 | 3.31 to 3.45 | 0.97 | 0.17 | 0.976 | Cl 83% |
| 66 | 3.31 to 3.50 | 0.94 | 0.13 | 0.975 | Cl 79% |
| 67 | 3.34 to 3.53 | 0.94 | 0.13 | 0.975 | Cl 80% |
| 68 | 3.36 to 3.57 | 1.17 | 0.39 | 0.975 | Cl 83% |
| 69 | 3.39 to 3.63 | 1.15 | 0.22 | 0.974 | Cl 82% |
| 70 | 3.42 to 3.66 | 1.17 | 0.33 | 0.974 | Cl 83% |
| 71 | 3.43 to 3.69 | 1.31 | 0.61 | 0.973 | Cl 80% |
| 72 | 3.45 to 3.81 | 0.91 | 0.18 | 0.972 | Cl 79% |
| 73 | 3.48 to 3.84 | 1.13 | 0.33 | 0.972 | Cl 83% |
| 74 | 3.52 to 3.88 | 1.27 | 0.36 | 0.971 | Cl 84% |
| 75 | 3.55 to 3.91 | 1.26 | 0.42 | 0.971 | Cl 83% |
| 76 | 3.60 to 3.93 | 1.16 | 0.37 | 0.970 | Cl 82% |
| 77 | 3.62 to 3.95 | 1.20 | 0.31 | 0.970 | Cl 82% |
| 78 | 3.67 to 3.98 | 1.06 | 0.28 | 0.969 | Cl 81% |
| 79 | 3.74 to 4.03 | 1.00 | 0.32 | 0.968 | Cl 81% |
| 80 | 3.78 to 4.04 | 0.95 | 0.25 | 0.968 | Cl 80% |
| 81 | 3.83 to 4.06 | 1.01 | 0.19 | 0.967 | Cl 85% |
| 82 | 3.90 to 4.11 | 1.25 | 0.25 | 0.966 | Cl 88% |
| 83 | 3.96 to 4.15 | 1.16 | 0.26 | 0.966 | Cl 85% |
| 84 | 4.02 to 4.16 | 1.12 | 0.22 | 0.965 | Cl 87% |
| 85 | 4.05 to 4.21 | 1.20 | 0.27 | 0.964 | Cl 85% |
| 86 | 4.09 to 4.22 | 1.18 | 0.24 | 0.964 | Cl 85% |
| 87 | 4.14 to 4.25 | 1.20 | 0.21 | 0.963 | Cl 89% |
| 88 | 4.17 to 4.31 | 1.27 | 0.17 | 0.963 | Cl 88% |
| 89 | 4.22 to 4.33 | 1.27 | 0.22 | 0.962 | Cl 89% |
| 90 | 4.26 to 4.43 | 1.10 | 0.56 | 0.961 | Cl 84% |
| 91 | 4.28 to 4.45 | 1.05 | 0.58 | 0.960 | Cl 82% |
| 92 | 4.39 to 4.50 | 1.23 | 0.31 | 0.959 | Cl 88% |
| 93 | 4.46 to 4.54 | 1.28 | 0.20 | 0.958 | Cl 90% |
| 94 | 4.49 to 4.58 | 1.35 | 0.17 | 0.957 | Cl 88% |
| 95 | 4.53 to 4.69 | 1.34 | 0.13 | 0.956 | Cl 89% |
| 96 | 4.60 to 4.73 | 1.36 | 0.15 | 0.955 | Cl 92% |
| 97 | 4.65 to 4.75 | 1.27 | 0.13 | 0.954 | Cl 90% |
| 98 | 4.69 to 4.81 | 1.23 | 0.16 | 0.953 | Cl 91% |
| 99 | 4.75 to 4.86 | 1.22 | 0.12 | 0.952 | Cl 92% |
| 100 | 4.80 to 4.92 | 1.15 | 0.16 | 0.951 | Cl 92% |
| 101 | 4.85 to 4.96 | 1.16 | 0.19 | 0.950 | Cl 92% |
| 102 | 4.91 to 5.02 | 1.25 | 0.20 | 0.949 | Cl 92% |
| 103 | 4.94 to 5.07 | 1.18 | 0.17 | 0.948 | Cl 93% |
| 104 | 5.00 to 5.17 | 1.20 | 0.15 | 0.947 | Cl 94% |
| 105 | 5.04 to 5.21 | 1.14 | 0.16 | 0.945 | Cl 94% |
| 106 | 5.06 to 5.29 | 1.24 | 0.16 | 0.944 | Cl 94% |
| 107 | 5.08 to 5.40 | 1.01 | 0.21 | 0.943 | Cl 94% |
| 108 | 5.11 to 5.43 | 0.95 | 0.16 | 0.942 | Cl 95% |
| 109 | 5.15 to 5.49 | 0.94 | 0.13 | 0.941 | Cl 95% |
| 110 | 5.16 to 5.53 | 0.93 | 0.08 | 0.940 | Cl 95% |
| 111 | 5.21 to 5.58 | 0.98 | 0.15 | 0.939 | Cl 95% |
| 112 | 5.24 to 5.63 | 0.99 | 0.11 | 0.938 | Cl 95% |
| 113 | 5.27 to 5.67 | 0.95 | 0.15 | 0.937 | Cl 96% |
| 114 | 5.31 to 5.69 | 0.93 | 0.11 | 0.936 | Cl 96% |
| 115 | 5.49 to 5.74 | 0.94 | 0.08 | 0.935 | Cl 95% |
| 116 | 5.61 to 5.80 | 0.83 | 0.13 | 0.933 | Cl 95% |
| 117 | 5.66 to 5.82 | 0.85 | 0.14 | 0.932 | Cl 94% |
| 118 | 5.73 to 5.88 | 0.92 | 0.11 | 0.931 | Cl 95% |
| 119 | 5.80 to 5.94 | 0.84 | 0.10 | 0.929 | Cl 93% |
| 120 | 5.85 to 5.97 | 0.90 | 0.09 | 0.928 | Cl 94% |
| 121 | 5.93 to 6.09 | 0.88 | 0.05 | 0.927 | Cl 94% |
| 122 | 5.96 to 6.14 | 0.93 | 0.09 | 0.926 | Cl 93% |
| 123 | 6.02 to 6.22 | 0.89 | 0.14 | 0.924 | Cl 93% |
| 124 | 6.05 to 6.27 | 0.74 | 0.09 | 0.923 | Cl 93% |
| 125 | 6.07 to 6.29 | 0.74 | 0.12 | 0.922 | Cl 92% |
| 126 | 6.10 to 6.36 | 0.74 | 0.15 | 0.921 | Cl 93% |
| 127 | 6.31 to 6.44 | 0.67 | 0.12 | 0.918 | Cl 92% |
| 128 | 6.40 to 6.49 | 0.48 | 0.07 | 0.916 | Cl 93% |
| 129 | 6.44 to 6.54 | 0.23 | 0.27 | 0.915 | Cl 93% |
| 130 | 6.48 to 6.67 | 0.18 | 0.29 | 0.913 | Cl 93% |
| 131 | 6.50 to 6.72 | 0.28 | 0.18 | 0.912 | Cl 92% |
| 132 | 6.57 to 6.77 | 0.27 | 0.18 | 0.910 | Cl 90% |
| 133 | 6.71 to 6.90 | 0.19 | 0.21 | 0.906 | Cl 90% |
| 134 | 6.79 to 6.93 | 0.19 | 0.15 | 0.905 | Cl 85% |
| 135 | 6.84 to 6.99 | −0.05 | 0.29 | 0.904 | Cl 87% |
| 136 | 6.85 to 7.03 | 0.21 | 0.13 | 0.903 | Cl 87% |
| 137 | 6.88 to 7.08 | 0.21 | 0.15 | 0.902 | Cl 86% |
| 138 | 6.91 to 7.14 | 0.01 | 0.24 | 0.900 | Cl 91% |
| 139 | 7.03 to 7.19 | −0.12 | 0.29 | 0.899 | Cl 91% |
| 140 | 7.12 to 7.22 | −0.18 | 0.30 | 0.897 | Cl 92% |
| 141 | 7.17 to 7.28 | 0.10 | 0.26 | 0.896 | Cl 92% |
| 142 | 7.20 to 7.35 | 0.28 | 0.26 | 0.895 | Cl 90% |
| 143 | 7.24 to 7.40 | 0.38 | 0.18 | 0.893 | Cl 90% |
| 144 | 7.27 to 7.45 | 0.35 | 0.20 | 0.892 | Cl 88% |
| 145 | 7.30 to 7.53 | 0.17 | 0.10 | 0.891 | Cl 84% |
| 146 | 7.32 to 7.55 | 0.24 | 0.23 | 0.890 | Cl 82% |
| 147 | 7.34 to 7.57 | 0.28 | 0.33 | 0.890 | Cl 81% |
| 148 | 7.40 to 7.62 | 0.02 | 0.26 | 0.889 | Cl 83% |
| 149 | 7.44 to 7.66 | 0.16 | 0.25 | 0.887 | Cl 83% |
| 150 | 7.48 to 7.68 | 0.33 | 0.21 | 0.886 | Cl 79% |
| 151 | 7.49 to 7.70 | 0.45 | 0.20 | 0.886 | Cl 77% |
| 152 | 7.54 to 7.73 | 0.37 | 0.18 | 0.885 | Cl 80% |
| 153 | 7.56 to 7.77 | 0.27 | 0.21 | 0.884 | Cl 85% |
| 154 | 7.63 to 7.84 | 0.24 | 0.23 | 0.883 | Cl 85% |
| 155 | 7.65 to 7.87 | 0.23 | 0.20 | 0.882 | Cl 88% |
| 156 | 7.70 to 7.91 | 0.17 | 0.24 | 0.880 | Cl 87% |
| 157 | 7.72 to 8.00 | 0.10 | 0.31 | 0.879 | Cl 87% |
| 158 | 7.76 to 8.06 | 0.09 | 0.20 | 0.877 | Cl 89% |
| 159 | 7.80 to 8.14 | 0.05 | 0.20 | 0.875 | Cl 88% |
| 160 | 7.83 to 8.18 | 0.06 | 0.19 | 0.874 | Cl 89% |
| 161 | 7.84 to 8.25 | 0.17 | 0.21 | 0.873 | Cl 92% |
| 162 | 7.86 to 8.30 | 0.13 | 0.21 | 0.872 | Cl 90% |
| 163 | 7.88 to 8.32 | 0.02 | 0.13 | 0.870 | Cl 91% |
| 164 | 8.01 to 8.34 | −0.14 | 0.15 | 0.868 | Cl 89% |
| 165 | 8.24 to 8.42 | −0.30 | 0.28 | 0.864 | Cl 89% |
| 166 | 8.34 to 8.48 | −0.20 | 0.20 | 0.861 | Cl 90% |
| 167 | 8.43 to 8.55 | −0.18 | 0.25 | 0.859 | Cl 89% |
| 168 | 8.47 to 8.62 | −0.07 | 0.18 | 0.858 | Cl 90% |
| 169 | 8.52 to 8.66 | 0.04 | 0.15 | 0.857 | Cl 88% |
| 170 | 8.54 to 8.69 | 0.04 | 0.22 | 0.856 | Cl 83% |
| 171 | 8.61 to 8.76 | 0.05 | 0.20 | 0.854 | Cl 82% |
| 172 | 8.64 to 8.84 | −0.06 | 0.14 | 0.852 | Cl 85% |
| 173 | 8.72 to 8.90 | −0.01 | 0.17 | 0.850 | Cl 83% |
| 174 | 8.74 to 8.96 | 0.07 | 0.18 | 0.848 | Cl 81% |
| 175 | 8.76 to 9.03 | 0.01 | 0.17 | 0.847 | Cl 80% |
| 176 | 8.82 to 9.11 | 0.07 | 0.19 | 0.844 | Cl 78% |
| 177 | 8.97 to 9.20 | 0.05 | 0.16 | 0.841 | Cl 78% |
| 178 | 9.11 to 9.28 | −0.06 | 0.14 | 0.838 | Cl 78% |
| 179 | 9.56 to 9.78 | 0.29 | 0.04 | 0.823 | Cl 73% |
| 180 | 9.61 to 9.84 | 0.30 | 0.03 | 0.822 | Cl 73% |

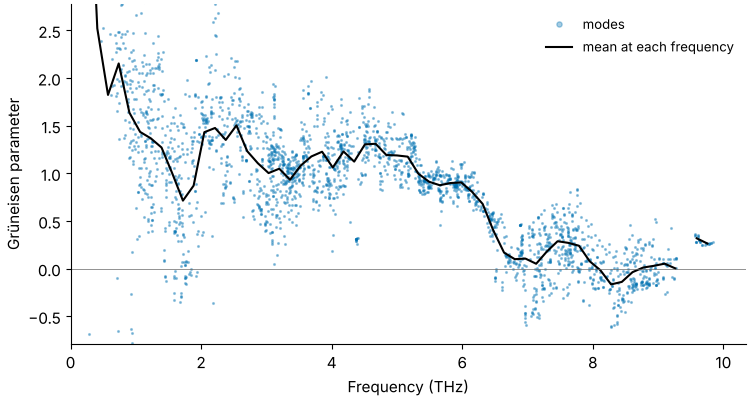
The volume Grüneisen parameters of 2,500 modes of ordering F2-176 picked at random from the mesh, of which 21 lie outside the plot. A positive one softens as the crystal swells. Modes with a negative one hold 10.7% of the heat capacity at 300 K.

#### Expansion to first order

Warming at a fixed cell builds up a thermal pressure, positive in compression, whose slope with temperature is Σ c·γᵢ/V over the modes, where c is a mode's heat capacity. Letting the cell yield turns that into α = S·Σ c·γ/V. At 300 K, Cv = 2.8274 k per atom and V = 26.350 Å³ per atom, so Cv/V = 1.4815 MPa/K.

| Direction | γ, weighted by heat capacity | Thermal pressure's slope (MPa/K) | α (10⁻⁶/K) |
| --- | --- | --- | --- |
| xx | 0.928 | 1.374 | 10.75 |
| yy | 0.966 | 1.431 | 43.64 |
| zz | 0.785 | 1.163 | 32.63 |
| yz | −0.238 | −0.352 | −5.55 |
| xz | −0.010 | −0.016 | −3.62 |
| xy | −0.023 | −0.034 | −4.01 |

The first three add up to a volume coefficient of 87.0×10⁻⁶/K, and the shears are engineering strains. The tensor's principal values are 10.4, 32.2, 44.4×10⁻⁶/K. Zero-point motion alone swells the static cell by 0.66% in volume. The heat capacity at constant pressure adds T·V·α·C·α, which is 0.0672 k per atom at 300 K.

| T (K) | γ = αBV/Cv | α along a (10⁻⁶/K) | along b | along c | α volume | Volume over the static one (%) | Cp (J/(K mol of atoms)) |
| --- | --- | --- | --- | --- | --- | --- | --- |
| 30 | 1.448 | −0.95 | 16.76 | 15.48 | 31.66 | 0.702 | 4.728 |
| 40 | 1.303 | 0.32 | 20.08 | 21.20 | 41.21 | 0.738 | 6.849 |
| 50 | 1.203 | 1.73 | 22.82 | 25.95 | 49.38 | 0.784 | 8.893 |
| 75 | 1.043 | 4.77 | 27.74 | 33.78 | 63.97 | 0.927 | 13.323 |
| 100 | 0.951 | 6.82 | 30.64 | 37.81 | 72.48 | 1.098 | 16.584 |
| 125 | 0.897 | 8.12 | 32.38 | 40.00 | 77.55 | 1.286 | 18.850 |
| 150 | 0.864 | 8.97 | 33.47 | 41.28 | 80.73 | 1.485 | 20.419 |
| 200 | 0.828 | 9.94 | 34.67 | 42.63 | 84.25 | 1.898 | 22.333 |
| 250 | 0.810 | 10.44 | 35.28 | 43.27 | 86.02 | 2.324 | 23.401 |
| 300 | 0.799 | 10.72 | 35.62 | 43.63 | 87.02 | 2.757 | 24.067 |
| 350 | 0.793 | 10.90 | 35.83 | 43.84 | 87.65 | 3.194 | 24.523 |
| 400 | 0.789 | 11.02 | 35.97 | 43.98 | 88.06 | 3.633 | 24.860 |
| 450 | 0.786 | 11.10 | 36.07 | 44.08 | 88.34 | 4.074 | 25.126 |
| 500 | 0.784 | 11.16 | 36.14 | 44.15 | 88.55 | 4.516 | 25.345 |
| 600 | 0.782 | 11.23 | 36.23 | 44.24 | 88.81 | 5.403 | 25.701 |

Under 30 K the mesh is too coarse for the few modes that count. By 700 K the strain from warming has passed 1.7% in the mean or 3% in one direction, and a theory of first order gives no value.

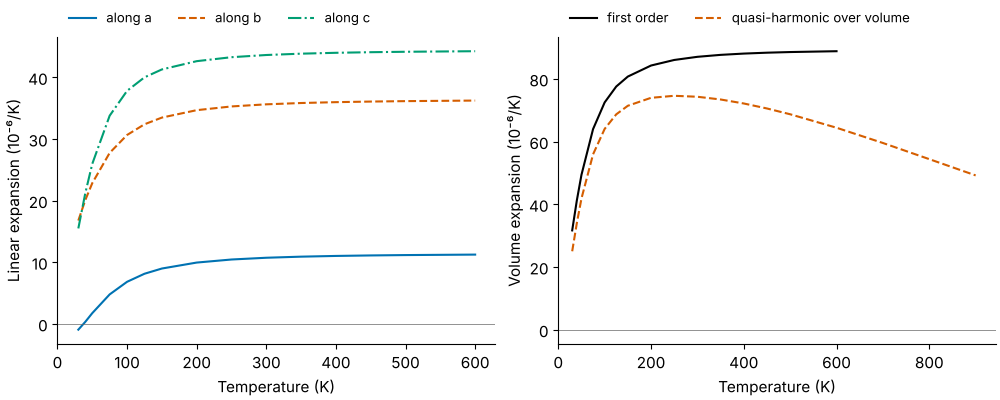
The coefficients of thermal expansion of ordering F2-176, along the conventional cell's axes to first order (left) and of its volume (right). The first-order curves end before the strain from warming passes 1.7% in the mean or 3% in one direction. The quasi-harmonic curve ends where its least free energy leaves the volumes in the fit, or at 1,000 K.

#### The quasi-harmonic approximation over volume

At each of these volumes the cell's shape and the atoms were relaxed in the static potential, and the phonons were calculated again. Energies are in meV per atom, the static one being measured from the static minimum.

| Change (%) | Volume (Å³/atom) | Static energy | Static pressure (GPa) | Lowest mode (THz) | Mean (THz) | Phonons' free energy at 0 K | 300 K | 600 K | 900 K | In the fit |
| --- | --- | --- | --- | --- | --- | --- | --- | --- | --- | --- |
| −3.5 | 25.428 | 1.64 | 0.612 | 0.50i | 4.760 | 29.53 | −33.08 | −177.10 | −360.88 | yes |
| −2.0 | 25.823 | 0.50 | 0.318 | 0.51i | 4.715 | 29.25 | −34.07 | −179.01 | −363.72 | yes |
| −1.0 | 26.087 | 0.12 | 0.148 | 0.51i | 4.687 | 29.08 | −34.67 | −180.14 | −365.38 | yes |
| 0.0 | 26.350 | 0.00 | 0.000 | 0.51i | 4.662 | 28.92 | −35.29 | −181.36 | −367.20 | yes |
| 1.0 | 26.614 | 0.10 | −0.121 | 0.51i | 4.640 | 28.79 | −35.85 | −182.45 | −368.82 | yes |
| 2.0 | 26.877 | 0.38 | −0.211 | 0.51i | 4.624 | 28.69 | −36.24 | −183.22 | −369.97 | yes |
| 3.5 | 27.273 | 1.03 | −0.313 | 0.50i | 4.604 | 28.56 | −36.77 | −184.25 | −371.51 | yes |
| 5.0 | 27.668 | 1.90 | −0.395 | 0.51i | 4.586 | 28.45 | −37.26 | −185.22 | −372.95 | yes |
| 7.0 | 28.195 | 3.38 | −0.504 | 0.51i | 4.559 | 28.28 | −38.01 | −186.67 | −375.10 | yes |
| 9.5 | 28.854 | 5.67 | −0.596 | 0.53i | 4.530 | 28.11 | −38.98 | −188.56 | −377.92 | no |

Modes that are imaginary or under 0.1 THz are left out of the sums, and take their entropy with them. So the fit uses the longest run of volumes round the static one in which a real lowest mode keeps a third of its frequency, the share that is left out changes by under 0.05%, the cell relaxed, and the results lie on smooth curves.

The static energy is fitted by a third-order Birch–Murnaghan curve, which gives the calculated pressures within 0.05 GPa, and the phonons' free energy by a parabola, which misses it at 300 K by at most 0.115 meV per atom. Their sum F is least at the equilibrium volume. There B = V·∂²F/∂V², α = (∂s/∂V)/B with s the entropy, and Cp = Cv + T·V·B·α².

| T (K) | Volume (Å³/atom) | B (GPa) | α volume (10⁻⁶/K) | The same to first order | Cp (J/(K mol of atoms)) |
| --- | --- | --- | --- | --- | --- |
| 0 | 26.5389 | 12.4 | 0.0 | 0.0 | 0.000 |
| 50 | 26.5652 | 12.3 | 41.8 | 49.4 | 8.931 |
| 75 | 26.5977 | 12.1 | 55.9 | 64.0 | 13.346 |
| 100 | 26.6379 | 12.0 | 64.0 | 72.5 | 16.581 |
| 125 | 26.6821 | 11.8 | 68.7 | 77.6 | 18.819 |
| 150 | 26.7292 | 11.7 | 71.4 | 80.7 | 20.358 |
| 200 | 26.8267 | 11.4 | 73.9 | 84.2 | 22.212 |
| 250 | 26.9270 | 11.1 | 74.6 | 86.0 | 23.218 |
| 300 | 27.0273 | 10.9 | 74.3 | 87.0 | 23.818 |
| 350 | 27.1276 | 10.7 | 73.4 | 87.6 | 24.204 |
| 400 | 27.2265 | 10.5 | 72.1 | 88.1 | 24.466 |
| 450 | 27.3233 | 10.3 | 70.5 | 88.3 | 24.651 |
| 500 | 27.4188 | 10.2 | 68.7 | 88.5 | 24.785 |
| 600 | 27.6021 | 10.0 | 64.4 | 88.8 | 24.957 |
| 700 | 27.7736 | 10.0 | 59.5 | none | 25.050 |
| 800 | 27.9327 | 10.0 | 54.4 | none | 25.097 |
| 900 | 28.0773 | 10.2 | 49.2 | none | 25.116 |

By 1000 K the least free energy has left the volumes in the fit, and no value is given.

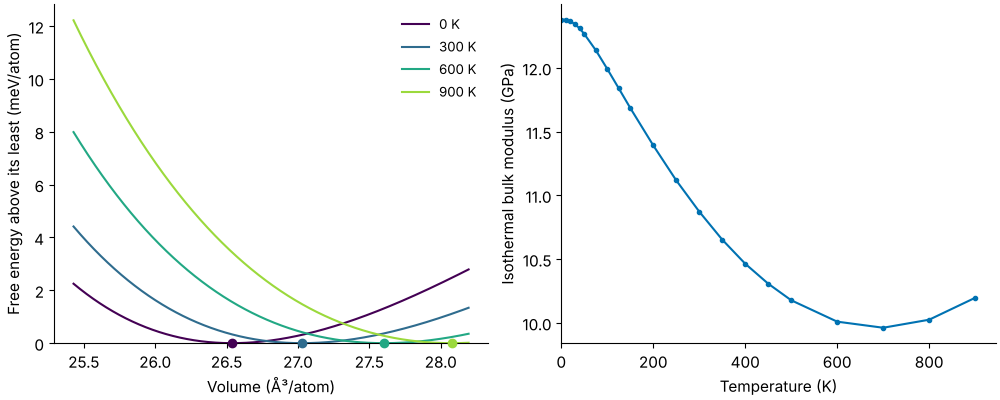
The fitted quasi-harmonic free energy of ordering F2-176 against volume, each curve measured from its own lowest value, with a dot on each minimum that lies inside the range (left). The bulk modulus is the curvature at the minimum (right).

#### Error bars

The first-order calculation was repeated with a supercell of 240 atoms, a mesh of 14×2×2 and strains of ±1.0%. Its lowest mode is 0.35i THz. At 300 K the two runs give the following.

| Run | α along a (10⁻⁶/K) | along b | along c | α volume | γ = αBV/Cv | Static B (GPa) | Cp (J/(K mol of atoms)) | Entropy (J/(K mol of atoms)) |
| --- | --- | --- | --- | --- | --- | --- | --- | --- |
| Main | 10.72 | 35.62 | 43.63 | 87.02 | 0.80 | 13.61 | 24.07 | 37.71 |
| Repeated | 9.88 | 33.56 | 45.59 | 85.61 | 0.78 | 13.45 | 24.06 | 37.79 |

The fit over volume was repeated without an outer volume.

| Fit | B (GPa) | α volume (10⁻⁶/K) |
| --- | --- | --- |
| All volumes | 10.87 | 74.29 |
| Without the smallest | 10.62 | 75.64 |
| Without the largest | 11.36 | 67.56 |

| Value | Source | Arithmetic | Change |
| --- | --- | --- | --- |
| Volume expansion, first order (10⁻⁶/K) | supercell, mesh and strain | 85.61 − 87.02 | −1.41 |
| Volume expansion, first order (10⁻⁶/K) | the two theories | 74.29 − 87.02 | −12.73 |
| Volume expansion, quasi-harmonic over volume (10⁻⁶/K) | the two theories | 87.02 − 74.29 | 12.73 |
| Volume expansion, quasi-harmonic over volume (10⁻⁶/K) | the fit's range | 67.56 − 74.29 | −6.73 |
| Grüneisen parameter, αBV/Cv | supercell, mesh and strain | 0.78 − 0.80 | −0.02 |
| Grüneisen parameter, αBV/Cv | the two theories | −12.73 × 0.0092, which is BV/Cv in 10⁶ K | −0.12 |
| Cp (J/(K mol of atoms)) | supercell, mesh and strain | 24.06 − 24.07 | −0.01 |
| Cp (J/(K mol of atoms)) | the expansion's bar | 2 × 12.81/87.02 × 0.56, which is Cp − Cv | 0.16 |
| Vibrational entropy (J/(K mol of atoms)) | supercell, mesh and strain | 37.79 − 37.71 | 0.08 |
| Static bulk modulus (GPa) | supercell, mesh and strain | 13.45 − 13.61 | −0.16 |
| Bulk modulus, quasi-harmonic over volume (GPa) | the fit's range | 11.36 − 10.87 | 0.49 |

A value's bar is the root of the sum of the squares of its changes, and at least one in the last place that is printed.

### Ordering F2-32

The ordering (P1, 60 atoms) was taken from DFT and relaxed again in the learned potential, since phonons need a structure at rest in the forces that are used. Its volume went from 26.135 to 26.347 Å³ per atom, a change of 0.8%, and the furthest that an atom moved within the cell was 0.389 Å. The conventional cell is then a = 3.870, b = 20.548 and c = 21.046 Å, with α = 109.1°, β = 90.1° and γ = 90.1°.

The force constants come from moving each of the 60 atoms of the primitive cell by ±0.02 Å along three axes, in a supercell of 300 atoms whose shortest repeat is 19.3 Å. On a mesh of 20×4×4 wave vectors, which avoids Γ, the frequencies reach 9.81 THz and average 4.66 THz. As interpolated, the lowest is imaginary, at 0.45i THz, and the 0.11% of the modes that are imaginary or under 0.1 THz are left out of every sum.

The mesh's modes are spread as follows, per atom of the crystal. Each mode is divided among the elements by their shares of its kinetic energy.

| Frequency (THz) | All | Cl | Bi | Dy | Zn |
| --- | --- | --- | --- | --- | --- |
| 0.00 to 0.33 | 0.0058 | 0.0022 | 0.0022 | 0.0008 | 0.0006 |
| 0.33 to 0.65 | 0.0284 | 0.0103 | 0.0120 | 0.0024 | 0.0038 |
| 0.65 to 0.98 | 0.1135 | 0.0294 | 0.0694 | 0.0066 | 0.0081 |
| 0.98 to 1.31 | 0.1482 | 0.0367 | 0.0874 | 0.0119 | 0.0122 |
| 1.31 to 1.64 | 0.1238 | 0.0368 | 0.0492 | 0.0158 | 0.0221 |
| 1.64 to 1.96 | 0.1199 | 0.0498 | 0.0228 | 0.0320 | 0.0153 |
| 1.96 to 2.29 | 0.1065 | 0.0615 | 0.0203 | 0.0124 | 0.0122 |
| 2.29 to 2.62 | 0.0971 | 0.0531 | 0.0218 | 0.0185 | 0.0036 |
| 2.62 to 2.94 | 0.1074 | 0.0714 | 0.0179 | 0.0114 | 0.0068 |
| 2.94 to 3.27 | 0.1663 | 0.1218 | 0.0208 | 0.0131 | 0.0106 |
| 3.27 to 3.60 | 0.1733 | 0.1373 | 0.0108 | 0.0120 | 0.0133 |
| 3.60 to 3.93 | 0.1445 | 0.1197 | 0.0072 | 0.0094 | 0.0082 |
| 3.93 to 4.25 | 0.1426 | 0.1241 | 0.0048 | 0.0066 | 0.0070 |
| 4.25 to 4.58 | 0.1038 | 0.0907 | 0.0037 | 0.0047 | 0.0047 |
| 4.58 to 4.91 | 0.1176 | 0.1063 | 0.0050 | 0.0062 | 0.0001 |
| 4.91 to 5.23 | 0.1001 | 0.0933 | 0.0034 | 0.0033 | 0.0001 |
| 5.23 to 5.56 | 0.0915 | 0.0864 | 0.0019 | 0.0031 | 0.0000 |
| 5.56 to 5.89 | 0.0847 | 0.0807 | 0.0012 | 0.0027 | 0.0000 |
| 5.89 to 6.22 | 0.0780 | 0.0728 | 0.0010 | 0.0042 | 0.0000 |
| 6.22 to 6.54 | 0.0895 | 0.0826 | 0.0010 | 0.0057 | 0.0001 |
| 6.54 to 6.87 | 0.0689 | 0.0620 | 0.0009 | 0.0034 | 0.0026 |
| 6.87 to 7.20 | 0.0890 | 0.0787 | 0.0018 | 0.0013 | 0.0072 |
| 7.20 to 7.52 | 0.1497 | 0.1280 | 0.0035 | 0.0064 | 0.0117 |
| 7.52 to 7.85 | 0.1344 | 0.1122 | 0.0047 | 0.0034 | 0.0142 |
| 7.85 to 8.18 | 0.0934 | 0.0839 | 0.0056 | 0.0010 | 0.0029 |
| 8.18 to 8.51 | 0.0847 | 0.0760 | 0.0058 | 0.0005 | 0.0025 |
| 8.51 to 8.83 | 0.1153 | 0.0984 | 0.0074 | 0.0004 | 0.0092 |
| 8.83 to 9.16 | 0.0673 | 0.0536 | 0.0041 | 0.0002 | 0.0094 |
| 9.16 to 9.49 | 0.0189 | 0.0149 | 0.0014 | 0.0001 | 0.0025 |
| 9.49 to 9.81 | 0.0333 | 0.0242 | 0.0000 | 0.0000 | 0.0091 |

#### Heat capacity and entropy

With x = hν/kT, a mode adds k·x²eˣ/(eˣ − 1)² to the heat capacity, k[x/(eˣ − 1) − ln(1 − e⁻ˣ)] to the entropy, and hν/2 + kT ln(1 − e⁻ˣ) to the free energy. These are averaged over the mesh, and given per atom. The mean square frequency is 28.10 THz², which corresponds to a Debye temperature of (h/k)·√(5⟨ν²⟩/3) = 328 K.

| T (K) | Free energy (meV) | Energy (meV) | Entropy (k) | Cv (k) | Cv (J/(g K)) |
| --- | --- | --- | --- | --- | --- |
| 0 | 28.94 | 28.94 | 0.0000 | 0.0000 | 0.0000 |
| 30 | 28.64 | 29.51 | 0.3349 | 0.5724 | 0.0689 |
| 40 | 28.27 | 30.11 | 0.5347 | 0.8282 | 0.0997 |
| 50 | 27.72 | 30.93 | 0.7461 | 1.0728 | 0.1292 |
| 75 | 25.53 | 33.84 | 1.2849 | 1.5972 | 0.1923 |
| 100 | 22.20 | 37.71 | 1.8001 | 1.9805 | 0.2385 |
| 125 | 17.81 | 42.28 | 2.2724 | 2.2452 | 0.2703 |
| 150 | 12.44 | 47.33 | 2.6988 | 2.4268 | 0.2922 |
| 200 | −0.81 | 58.30 | 3.4302 | 2.6440 | 0.3184 |
| 250 | −16.93 | 69.97 | 4.0338 | 2.7600 | 0.3323 |
| 300 | −35.44 | 82.02 | 4.5436 | 2.8279 | 0.3405 |
| 350 | −55.98 | 94.30 | 4.9829 | 2.8706 | 0.3456 |
| 400 | −78.30 | 106.74 | 5.3682 | 2.8991 | 0.3491 |
| 450 | −102.18 | 119.27 | 5.7109 | 2.9190 | 0.3515 |
| 500 | −127.47 | 131.88 | 6.0192 | 2.9334 | 0.3532 |
| 600 | −181.71 | 157.25 | 6.5559 | 2.9524 | 0.3555 |
| 700 | −240.22 | 182.75 | 7.0120 | 2.9640 | 0.3569 |
| 800 | −302.39 | 208.32 | 7.4083 | 2.9716 | 0.3578 |
| 900 | −367.77 | 233.96 | 7.7586 | 2.9768 | 0.3584 |
| 1000 | −436.00 | 259.62 | 8.0724 | 2.9806 | 0.3589 |

#### Stiffness

The cell was strained by ±0.6% in each of the six Voigt directions, with shears as engineering strains, and its atoms were relaxed each time. x, y and z are the Cartesian axes in which the conventional cell's unit vectors are a = (1.000, 0.000, 0.000), b = (−0.003, 1.000, 0.002), c = (−0.002, −0.330, 0.944). Stresses are in GPa, and positive in tension.

| Strain | xx | yy | zz | yz | xz | xy | Energy (meV/atom) | Largest shift (Å) |
| --- | --- | --- | --- | --- | --- | --- | --- | --- |
| +xx | 0.317 | 0.077 | 0.054 | −0.020 | −0.001 | 0.002 | 0.160 | 0.020 |
| −xx | −0.332 | −0.080 | −0.057 | 0.020 | 0.001 | −0.002 | 0.165 | 0.021 |
| +yy | 0.076 | 0.135 | 0.078 | −0.042 | 0.000 | 0.001 | 0.068 | 0.024 |
| −yy | −0.081 | −0.146 | −0.087 | 0.047 | 0.000 | −0.001 | 0.071 | 0.024 |
| +zz | 0.053 | 0.079 | 0.101 | −0.007 | 0.000 | 0.001 | 0.050 | 0.027 |
| −zz | −0.057 | −0.086 | −0.110 | 0.007 | 0.000 | −0.001 | 0.054 | 0.027 |
| +yz | −0.020 | −0.047 | −0.008 | 0.068 | 0.000 | −0.001 | 0.036 | 0.017 |
| −yz | 0.019 | 0.043 | 0.006 | −0.066 | 0.000 | 0.001 | 0.035 | 0.015 |
| +xz | −0.002 | −0.001 | −0.001 | 0.000 | 0.051 | −0.038 | 0.028 | 0.030 |
| −xz | 0.000 | −0.001 | −0.001 | 0.001 | −0.051 | 0.038 | 0.027 | 0.031 |
| +xy | 0.001 | 0.000 | 0.000 | −0.001 | −0.039 | 0.090 | 0.047 | 0.012 |
| −xy | −0.003 | −0.002 | −0.002 | 0.001 | 0.039 | −0.090 | 0.047 | 0.012 |

Each column of the stiffness is the difference between two such stresses over 0.012. So C₁₁ = (0.317 − (−0.332))/0.012 = 54.1 GPa. Making the matrix symmetric and giving it the relaxed structure's symmetry changes no entry by more than 0.1 GPa.

| C (GPa) | xx | yy | zz | yz | xz | xy |
| --- | --- | --- | --- | --- | --- | --- |
| xx | 54.1 | 13.1 | 9.2 | −3.3 | −0.2 | 0.3 |
| yy | 13.1 | 23.4 | 13.7 | −7.5 | 0.0 | 0.2 |
| zz | 9.2 | 13.7 | 17.6 | −1.1 | 0.0 | 0.1 |
| yz | −3.3 | −7.5 | −1.1 | 11.2 | 0.0 | −0.1 |
| xz | −0.2 | 0.0 | 0.0 | 0.0 | 8.4 | −6.4 |
| xy | 0.3 | 0.2 | 0.1 | −0.1 | −6.4 | 15.0 |

Its least eigenvalue is 4.0 GPa, so it resists every strain. Its inverse is the compliance S, and one over the sum of S's upper left nine entries is the static bulk modulus under even pressure, 14.8 GPa.

#### Grüneisen parameters

The force constants were calculated again in each of the twelve strained cells. A mode with eigenvector e and angular frequency ω then has γᵢ = −⟨e|∂D/∂εᵢ|e⟩/(2ω²) = −∂ln ω/∂εᵢ, where D is the dynamical matrix, and its volume parameter is the mean of γ along x, y and z. The optical modes at Γ are these. Modes within 0.005 THz share their mean. No separate long-range electric term is added to the phonons, so the splitting of longitudinal from transverse optical modes is missing at Γ and rough near it.

| Mode | THz | Mostly | γ xx | γ yy | γ zz | γ volume |
| --- | --- | --- | --- | --- | --- | --- |
| 4 | 0.31 | Cl 43% | −0.83 | −3.34 | 6.89 | 0.91 |
| 5 | 0.52 | Cl 41% | 0.73 | 3.53 | 5.03 | 3.09 |
| 6 | 0.53 | Cl 44% | 0.37 | 1.87 | −0.09 | 0.72 |
| 7 | 0.54 | Cl 39% | 2.37 | 7.15 | −0.76 | 2.92 |
| 8 | 0.63 | Cl 40% | 2.19 | 4.21 | 4.04 | 3.48 |
| 9 | 0.66 | Bi 39% | 3.31 | 6.38 | 5.60 | 5.10 |
| 10 | 0.69 | Bi 56% | 0.63 | 1.97 | 3.49 | 2.03 |
| 11 | 0.71 | Bi 53% | 0.35 | 1.63 | 3.00 | 1.66 |
| 12 | 0.75 | Cl 37% | 2.13 | 3.33 | 3.05 | 2.84 |
| 13 | 0.77 | Bi 44% | 1.35 | 3.40 | 2.47 | 2.41 |
| 14 | 0.79 | Bi 46% | 0.79 | 2.49 | 1.52 | 1.60 |
| 15 | 0.80 | Bi 48% | 0.63 | 3.37 | 1.09 | 1.70 |
| 16 | 0.85 | Bi 41% | 0.43 | 3.86 | 3.57 | 2.62 |
| 17 | 0.89 | Bi 51% | 1.73 | 5.07 | 3.23 | 3.34 |
| 18 | 0.90 | Bi 47% | 1.44 | 3.90 | 4.03 | 3.12 |
| 19 | 0.94 | Bi 45% | 1.66 | 3.80 | 4.84 | 3.44 |
| 20 | 0.98 | Bi 53% | 0.17 | 2.66 | 2.37 | 1.74 |
| 21 | 1.07 | Bi 64% | 0.06 | 2.08 | 2.30 | 1.48 |
| 22 | 1.11 | Bi 53% | 0.41 | 1.72 | 2.21 | 1.45 |
| 23 | 1.14 | Bi 43% | 1.07 | 3.09 | 4.20 | 2.79 |
| 24 | 1.21 | Bi 51% | 0.56 | 2.47 | 2.83 | 1.95 |
| 25 | 1.23 | Bi 44% | 1.63 | 3.75 | 3.63 | 3.00 |
| 26 | 1.25 | Cl 40% | 2.39 | 3.85 | 4.62 | 3.62 |
| 27 | 1.28 | Bi 57% | 1.40 | 2.30 | 2.45 | 2.05 |
| 28 | 1.30 | Bi 46% | −0.10 | 1.18 | 1.62 | 0.90 |
| 29 | 1.33 | Bi 36% | 2.02 | 2.94 | 3.10 | 2.69 |
| 30 | 1.35 | Bi 32% | 1.75 | 2.69 | 3.35 | 2.59 |
| 31 | 1.37 | Bi 55% | 0.38 | 1.90 | 2.24 | 1.50 |
| 32 | 1.39 | Cl 34% | 1.79 | 2.26 | 2.44 | 2.16 |
| 33 | 1.47 | Zn 41% | −0.21 | 1.20 | 0.61 | 0.53 |
| 34 | 1.48 | Bi 40% | −0.19 | 1.85 | 1.52 | 1.06 |
| 35 | 1.51 | Bi 36% | 0.28 | 1.41 | 1.00 | 0.90 |
| 36 | 1.52 | Zn 30% | 0.01 | 1.26 | 0.79 | 0.68 |
| 37 | 1.55 | Bi 52% | −0.11 | 2.27 | 2.13 | 1.43 |
| 38 | 1.60 | Bi 39% | 0.63 | 1.35 | 1.36 | 1.11 |
| 39 | 1.61 | Bi 39% | −1.29 | 0.07 | 0.21 | −0.34 |
| 40 | 1.71 | Cl 96% | −2.14 | 0.48 | −0.06 | −0.57 |
| 41 | 1.72 | Cl 98% | −2.17 | 0.54 | 0.05 | −0.52 |
| 42 | 1.73 | Dy 42% | 1.19 | 1.78 | 1.22 | 1.40 |
| 43 | 1.85 | Dy 57% | 0.46 | 0.80 | 0.79 | 0.68 |
| 44 | 2.12 | Bi 45% | 0.38 | 3.71 | 1.91 | 2.00 |
| 45 | 2.14 | Bi 49% | 0.66 | 4.11 | 2.71 | 2.50 |
| 46 | 2.23 | Cl 77% | 1.36 | 2.84 | 1.84 | 2.01 |
| 47 | 2.28 | Cl 87% | 1.67 | 2.30 | 1.16 | 1.71 |
| 48 | 2.45 | Cl 52% | 0.44 | 4.69 | 2.11 | 2.41 |
| 49 | 2.61 | Bi 43% | −0.50 | 4.94 | 2.99 | 2.48 |
| 50 | 2.63 | Cl 81% | 0.91 | 1.43 | 1.12 | 1.15 |
| 51 | 2.74 | Cl 77% | −0.42 | 0.09 | −0.02 | −0.12 |
| 52 | 2.76 | Cl 76% | −0.35 | 0.08 | 0.00 | −0.09 |
| 53 | 2.85 | Cl 84% | 2.19 | 1.44 | 1.35 | 1.66 |
| 54 | 2.90 | Cl 49% | −1.07 | 3.13 | 1.24 | 1.10 |
| 55 | 2.93 | Cl 84% | 1.12 | 1.22 | 0.98 | 1.10 |
| 56 | 2.97 | Cl 70% | 0.32 | 1.68 | 0.90 | 0.97 |
| 57 | 3.00 | Cl 80% | 1.01 | 1.28 | 0.80 | 1.03 |
| 58 | 3.05 | Cl 71% | −0.23 | 1.10 | 1.04 | 0.64 |
| 59 | 3.11 | Cl 75% | 0.22 | 1.43 | 1.15 | 0.94 |
| 60 | 3.14 | Cl 74% | 0.05 | 1.28 | 1.18 | 0.84 |
| 61 | 3.19 | Cl 86% | 0.75 | 0.75 | 0.58 | 0.69 |
| 62 | 3.21 | Cl 88% | 0.63 | 0.41 | 0.46 | 0.50 |
| 63 | 3.25 | Cl 78% | 1.64 | 1.02 | 0.67 | 1.11 |
| 64 | 3.27 | Cl 83% | 1.37 | 0.96 | 0.54 | 0.96 |
| 65 | 3.31 | Cl 76% | 1.05 | 1.30 | 0.88 | 1.08 |
| 66 | 3.33 | Cl 73% | 0.97 | 0.80 | 0.40 | 0.72 |
| 67 | 3.36 | Cl 78% | 1.04 | 1.03 | 0.65 | 0.91 |
| 68 | 3.38 | Cl 78% | 1.26 | 1.02 | 0.85 | 1.04 |
| 69 | 3.40 | Cl 81% | 0.90 | 0.74 | 0.55 | 0.73 |
| 70 | 3.45 | Cl 85% | 0.41 | 0.35 | 0.62 | 0.46 |
| 71 | 3.48 | Cl 80% | −0.11 | 0.62 | 0.49 | 0.33 |
| 72 | 3.50 | Cl 87% | 1.16 | 1.00 | 0.84 | 1.00 |
| 73 | 3.51 | Cl 84% | 1.16 | 1.00 | 0.84 | 1.00 |
| 74 | 3.54 | Cl 90% | 0.82 | 1.16 | 0.88 | 0.95 |
| 75 | 3.55 | Cl 89% | 1.23 | 1.39 | 1.04 | 1.22 |
| 76 | 3.66 | Cl 87% | 0.60 | 1.15 | 1.14 | 0.96 |
| 77 | 3.68 | Cl 86% | 0.94 | 1.29 | 0.90 | 1.05 |
| 78 | 3.70 | Cl 90% | 1.37 | 0.97 | 0.88 | 1.07 |
| 79 | 3.75 | Cl 87% | 0.96 | 0.87 | 0.67 | 0.83 |
| 80 | 3.79 | Cl 88% | 1.52 | 0.95 | 0.72 | 1.06 |
| 81 | 3.82 | Cl 90% | 1.52 | 1.27 | 0.95 | 1.25 |
| 82 | 3.89 | Cl 95% | 1.20 | 0.99 | 0.80 | 0.99 |
| 83 | 3.91 | Cl 87% | 0.56 | 2.14 | 1.18 | 1.29 |
| 84 | 3.99 | Cl 96% | 2.49 | 1.30 | 1.21 | 1.67 |
| 85 | 4.01 | Cl 94% | 1.44 | 1.93 | 1.31 | 1.56 |
| 86 | 4.09 | Cl 95% | 1.61 | 1.23 | 0.96 | 1.27 |
| 87 | 4.11 | Cl 92% | 0.74 | 1.73 | 1.03 | 1.17 |
| 88 | 4.19 | Cl 88% | 0.92 | 1.58 | 1.14 | 1.21 |
| 89 | 4.21 | Cl 97% | 1.46 | 1.09 | 1.17 | 1.24 |
| 90 | 4.27 | Cl 86% | 1.91 | 1.34 | 1.05 | 1.43 |
| 91 | 4.34 | Cl 90% | 1.03 | 1.62 | 1.38 | 1.34 |
| 92 | 4.36 | Cl 91% | 1.25 | 0.91 | 0.78 | 0.98 |
| 93 | 4.39 | Cl 94% | 1.34 | 1.04 | 1.02 | 1.13 |
| 94 | 4.44 | Cl 93% | 1.69 | 1.19 | 1.25 | 1.38 |
| 95 | 4.44 | Cl 94% | 1.77 | 1.73 | 1.41 | 1.64 |
| 96 | 4.51 | Cl 95% | 1.23 | 1.18 | 1.14 | 1.18 |
| 97 | 4.53 | Cl 84% | 1.93 | 1.17 | 0.95 | 1.35 |
| 98 | 4.65 | Cl 96% | 2.19 | 1.78 | 1.28 | 1.75 |
| 99 | 4.69 | Cl 94% | 2.26 | 1.84 | 1.33 | 1.81 |
| 100 | 4.76 | Cl 94% | 0.71 | 1.87 | 1.32 | 1.30 |
| 101 | 4.83 | Cl 91% | 0.22 | 2.03 | 1.15 | 1.14 |
| 102 | 4.89 | Cl 94% | 2.02 | 1.81 | 1.65 | 1.83 |
| 103 | 4.93 | Cl 98% | 1.57 | 1.27 | 1.33 | 1.39 |
| 104 | 4.97 | Cl 96% | 1.77 | 1.50 | 1.12 | 1.46 |
| 105 | 5.00 | Cl 98% | 1.47 | 0.99 | 0.78 | 1.08 |
| 106 | 5.06 | Cl 97% | 1.31 | 0.98 | 0.67 | 0.99 |
| 107 | 5.07 | Cl 98% | 0.97 | 1.28 | 1.10 | 1.12 |
| 108 | 5.11 | Cl 96% | 1.12 | 1.03 | 1.04 | 1.06 |
| 109 | 5.13 | Cl 96% | 0.87 | 1.40 | 1.06 | 1.11 |
| 110 | 5.14 | Cl 96% | 0.71 | 1.37 | 1.20 | 1.10 |
| 111 | 5.21 | Cl 96% | 0.77 | 1.45 | 1.37 | 1.20 |
| 112 | 5.25 | Cl 98% | 1.40 | 1.19 | 0.92 | 1.17 |
| 113 | 5.35 | Cl 96% | 1.71 | 1.50 | 1.19 | 1.47 |
| 114 | 5.40 | Cl 98% | 0.62 | 1.15 | 1.06 | 0.94 |
| 115 | 5.41 | Cl 99% | 0.66 | 1.31 | 1.00 | 0.99 |
| 116 | 5.46 | Cl 97% | 0.91 | 0.98 | 0.73 | 0.87 |
| 117 | 5.60 | Cl 91% | 0.00 | 1.57 | 0.86 | 0.81 |
| 118 | 5.82 | Cl 94% | 0.49 | 1.32 | 0.76 | 0.86 |
| 119 | 5.84 | Cl 95% | 0.43 | 1.36 | 0.82 | 0.87 |
| 120 | 6.04 | Cl 94% | 0.87 | 1.43 | 0.97 | 1.09 |
| 121 | 6.09 | Cl 90% | 1.38 | 0.96 | 0.56 | 0.97 |
| 122 | 6.15 | Cl 92% | 1.16 | 1.01 | 0.59 | 0.92 |
| 123 | 6.17 | Cl 91% | 1.33 | 0.90 | 0.78 | 1.00 |
| 124 | 6.20 | Cl 94% | 0.80 | 1.25 | 0.64 | 0.90 |
| 125 | 6.34 | Cl 90% | 1.17 | 0.57 | 0.38 | 0.71 |
| 126 | 6.35 | Cl 89% | 1.22 | 0.77 | 0.49 | 0.83 |
| 127 | 6.41 | Cl 92% | 0.86 | 0.57 | 0.45 | 0.63 |
| 128 | 6.42 | Cl 92% | 0.89 | 0.71 | 0.55 | 0.72 |
| 129 | 6.45 | Cl 93% | 0.70 | 0.64 | 0.45 | 0.60 |
| 130 | 6.50 | Cl 88% | 0.97 | 0.65 | 0.40 | 0.67 |
| 131 | 6.53 | Cl 88% | 0.88 | 0.40 | 0.41 | 0.56 |
| 132 | 6.67 | Cl 81% | 1.46 | 0.46 | 0.36 | 0.76 |
| 133 | 6.90 | Cl 86% | 1.22 | 0.21 | 0.09 | 0.51 |
| 134 | 6.95 | Cl 82% | 0.53 | 0.32 | 0.25 | 0.37 |
| 135 | 7.01 | Cl 84% | 0.73 | 0.00 | 0.08 | 0.27 |
| 136 | 7.03 | Cl 90% | 0.15 | −0.73 | −0.39 | −0.32 |
| 137 | 7.05 | Cl 91% | 1.01 | −0.03 | 0.02 | 0.34 |
| 138 | 7.21 | Cl 89% | 0.15 | −0.47 | −0.10 | −0.14 |
| 139 | 7.26 | Cl 90% | −0.01 | −0.47 | −0.15 | −0.21 |
| 140 | 7.29 | Cl 94% | 0.10 | 0.09 | 0.07 | 0.09 |
| 141 | 7.39 | Cl 91% | 0.28 | 0.04 | −0.04 | 0.09 |
| 142 | 7.44 | Cl 88% | 0.60 | 0.06 | 0.08 | 0.25 |
| 143 | 7.50 | Cl 89% | 0.00 | −0.36 | −0.13 | −0.16 |
| 144 | 7.53 | Cl 84% | 1.20 | 0.40 | 0.19 | 0.60 |
| 145 | 7.55 | Cl 83% | 1.05 | 0.09 | 0.03 | 0.39 |
| 146 | 7.56 | Cl 84% | 0.96 | 0.21 | 0.08 | 0.42 |
| 147 | 7.60 | Cl 84% | 0.84 | 0.22 | 0.05 | 0.37 |
| 148 | 7.63 | Cl 72% | 1.80 | 0.58 | 0.41 | 0.93 |
| 149 | 7.66 | Cl 83% | 1.10 | 0.17 | 0.11 | 0.46 |
| 150 | 7.73 | Cl 87% | 0.59 | 0.00 | 0.04 | 0.21 |
| 151 | 7.74 | Cl 72% | 1.86 | 0.89 | 0.64 | 1.13 |
| 152 | 7.83 | Cl 86% | 0.48 | 0.04 | 0.11 | 0.21 |
| 153 | 7.87 | Cl 88% | −0.03 | −0.22 | −0.13 | −0.13 |
| 154 | 7.89 | Cl 74% | 1.64 | 0.79 | 0.22 | 0.88 |
| 155 | 7.96 | Cl 74% | 1.59 | 0.81 | 0.22 | 0.87 |
| 156 | 7.99 | Cl 89% | −0.09 | −0.12 | −0.09 | −0.10 |
| 157 | 8.08 | Cl 87% | −0.31 | −0.20 | −0.18 | −0.23 |
| 158 | 8.15 | Cl 86% | −0.37 | −0.30 | −0.15 | −0.27 |
| 159 | 8.23 | Cl 86% | −0.23 | −0.19 | −0.11 | −0.18 |
| 160 | 8.26 | Cl 96% | 0.36 | 0.70 | 0.25 | 0.44 |
| 161 | 8.32 | Cl 85% | −0.48 | −0.20 | −0.10 | −0.26 |
| 162 | 8.36 | Cl 90% | −0.67 | −0.40 | −0.17 | −0.41 |
| 163 | 8.39 | Cl 86% | −0.27 | −0.15 | −0.05 | −0.16 |
| 164 | 8.42 | Cl 96% | 0.40 | 0.66 | 0.38 | 0.48 |
| 165 | 8.45 | Cl 93% | 0.03 | 0.35 | 0.26 | 0.22 |
| 166 | 8.49 | Cl 90% | −0.37 | 0.08 | 0.06 | −0.08 |
| 167 | 8.52 | Cl 96% | 0.24 | 0.66 | 0.28 | 0.39 |
| 168 | 8.59 | Cl 88% | −0.34 | 0.00 | 0.00 | −0.11 |
| 169 | 8.61 | Cl 89% | −0.53 | −0.08 | −0.03 | −0.21 |
| 170 | 8.63 | Cl 84% | −0.52 | −0.15 | −0.12 | −0.26 |
| 171 | 8.66 | Cl 87% | −0.43 | −0.13 | −0.07 | −0.21 |
| 172 | 8.72 | Cl 86% | −0.45 | −0.16 | −0.06 | −0.22 |
| 173 | 8.79 | Cl 83% | −0.38 | −0.10 | −0.09 | −0.19 |
| 174 | 8.80 | Cl 83% | −0.38 | −0.10 | −0.09 | −0.19 |
| 175 | 8.88 | Cl 66% | 0.26 | −0.02 | 0.01 | 0.08 |
| 176 | 8.91 | Cl 81% | −0.37 | −0.11 | −0.11 | −0.20 |
| 177 | 9.19 | Cl 66% | 0.12 | 0.15 | 0.17 | 0.15 |
| 178 | 9.25 | Cl 66% | 0.13 | 0.13 | 0.22 | 0.16 |
| 179 | 9.76 | Cl 70% | 0.41 | 0.13 | 0.24 | 0.26 |
| 180 | 9.82 | Cl 69% | 0.42 | 0.19 | 0.27 | 0.30 |

Over the whole mesh, with the branches numbered by frequency at each wave vector:

| Branch | Range (THz) | Mean γ | Its standard deviation | Heat capacity at 300 K (k) | Mostly |
| --- | --- | --- | --- | --- | --- |
| 1 | 0.45i to 0.77 | 1.93 | 2.27 | 0.843 | Bi 68% |
| 2 | 0.29i to 0.83 | 2.64 | 3.97 | 0.955 | Bi 68% |
| 3 | 0.18 to 0.93 | 1.81 | 0.84 | 0.999 | Bi 67% |
| 4 | 0.27 to 1.01 | 1.62 | 0.78 | 0.999 | Bi 67% |
| 5 | 0.37 to 1.06 | 2.08 | 0.60 | 0.999 | Bi 61% |
| 6 | 0.42 to 1.09 | 1.94 | 0.75 | 0.998 | Bi 63% |
| 7 | 0.48 to 1.11 | 1.81 | 0.77 | 0.998 | Bi 59% |
| 8 | 0.54 to 1.16 | 1.60 | 0.73 | 0.998 | Bi 59% |
| 9 | 0.61 to 1.18 | 1.92 | 0.72 | 0.998 | Bi 60% |
| 10 | 0.65 to 1.20 | 1.85 | 0.62 | 0.998 | Bi 59% |
| 11 | 0.68 to 1.24 | 1.77 | 0.65 | 0.998 | Bi 58% |
| 12 | 0.71 to 1.26 | 1.77 | 0.71 | 0.997 | Bi 58% |
| 13 | 0.75 to 1.29 | 1.72 | 0.65 | 0.997 | Bi 55% |
| 14 | 0.79 to 1.32 | 1.73 | 0.70 | 0.997 | Bi 57% |
| 15 | 0.82 to 1.36 | 1.69 | 0.60 | 0.997 | Bi 53% |
| 16 | 0.84 to 1.41 | 1.44 | 0.90 | 0.997 | Bi 42% |
| 17 | 0.88 to 1.43 | 1.49 | 0.92 | 0.997 | Bi 42% |
| 18 | 0.91 to 1.57 | 1.64 | 0.75 | 0.996 | Bi 46% |
| 19 | 0.95 to 1.74 | 1.55 | 0.99 | 0.996 | Cl 32% |
| 20 | 0.98 to 1.79 | 1.33 | 0.98 | 0.995 | Cl 35% |
| 21 | 1.06 to 1.80 | 1.26 | 0.84 | 0.995 | Cl 34% |
| 22 | 1.09 to 1.82 | 1.13 | 0.96 | 0.995 | Cl 32% |
| 23 | 1.13 to 1.84 | 1.22 | 0.94 | 0.995 | Dy 31% |
| 24 | 1.15 to 1.86 | 1.23 | 0.96 | 0.995 | Cl 32% |
| 25 | 1.17 to 1.96 | 1.79 | 0.63 | 0.994 | Cl 49% |
| 26 | 1.23 to 2.00 | 1.66 | 0.83 | 0.994 | Cl 46% |
| 27 | 1.27 to 2.09 | 1.73 | 0.45 | 0.993 | Cl 47% |
| 28 | 1.30 to 2.11 | 1.64 | 0.40 | 0.993 | Cl 55% |
| 29 | 1.33 to 2.14 | 1.42 | 0.66 | 0.993 | Cl 45% |
| 30 | 1.35 to 2.16 | 1.41 | 0.60 | 0.993 | Cl 44% |
| 31 | 1.38 to 2.23 | 1.52 | 0.27 | 0.992 | Cl 48% |
| 32 | 1.40 to 2.25 | 1.63 | 0.30 | 0.992 | Cl 48% |
| 33 | 1.48 to 2.29 | 1.38 | 0.29 | 0.992 | Cl 51% |
| 34 | 1.50 to 2.39 | 1.32 | 0.35 | 0.991 | Cl 44% |
| 35 | 1.52 to 2.40 | 1.42 | 0.41 | 0.991 | Cl 42% |
| 36 | 1.54 to 2.42 | 1.44 | 0.53 | 0.991 | Cl 54% |
| 37 | 1.56 to 2.50 | 1.36 | 0.62 | 0.990 | Cl 57% |
| 38 | 1.61 to 2.52 | 1.32 | 0.46 | 0.990 | Cl 47% |
| 39 | 1.64 to 2.58 | 1.37 | 0.50 | 0.989 | Cl 52% |
| 40 | 1.71 to 2.63 | 1.16 | 0.64 | 0.989 | Cl 63% |
| 41 | 1.72 to 2.65 | 1.16 | 0.62 | 0.989 | Cl 70% |
| 42 | 1.73 to 2.69 | 1.43 | 0.43 | 0.988 | Cl 57% |
| 43 | 1.84 to 2.75 | 1.34 | 0.37 | 0.988 | Cl 51% |
| 44 | 1.94 to 2.79 | 1.60 | 0.31 | 0.987 | Cl 54% |
| 45 | 2.15 to 2.81 | 1.58 | 0.24 | 0.986 | Cl 60% |
| 46 | 2.23 to 2.85 | 1.51 | 0.29 | 0.986 | Cl 64% |
| 47 | 2.27 to 2.91 | 1.65 | 0.46 | 0.985 | Cl 59% |
| 48 | 2.41 to 2.98 | 1.52 | 0.50 | 0.984 | Cl 56% |
| 49 | 2.49 to 3.02 | 1.39 | 0.43 | 0.984 | Cl 58% |
| 50 | 2.51 to 3.04 | 1.32 | 0.29 | 0.983 | Cl 61% |
| 51 | 2.72 to 3.05 | 1.05 | 0.41 | 0.982 | Cl 72% |
| 52 | 2.77 to 3.07 | 1.13 | 0.46 | 0.982 | Cl 72% |
| 53 | 2.85 to 3.10 | 1.28 | 0.23 | 0.981 | Cl 68% |
| 54 | 2.89 to 3.12 | 1.25 | 0.26 | 0.981 | Cl 64% |
| 55 | 2.93 to 3.15 | 1.17 | 0.23 | 0.981 | Cl 73% |
| 56 | 2.98 to 3.16 | 1.20 | 0.18 | 0.980 | Cl 74% |
| 57 | 3.00 to 3.20 | 0.96 | 0.37 | 0.980 | Cl 74% |
| 58 | 3.05 to 3.23 | 0.97 | 0.37 | 0.979 | Cl 74% |
| 59 | 3.08 to 3.26 | 1.09 | 0.34 | 0.979 | Cl 75% |
| 60 | 3.12 to 3.28 | 1.14 | 0.25 | 0.978 | Cl 76% |
| 61 | 3.15 to 3.31 | 1.22 | 0.34 | 0.978 | Cl 76% |
| 62 | 3.21 to 3.32 | 1.10 | 0.27 | 0.977 | Cl 79% |
| 63 | 3.26 to 3.38 | 1.09 | 0.24 | 0.977 | Cl 75% |
| 64 | 3.27 to 3.40 | 1.07 | 0.25 | 0.976 | Cl 75% |
| 65 | 3.30 to 3.42 | 1.12 | 0.19 | 0.976 | Cl 78% |
| 66 | 3.33 to 3.44 | 1.11 | 0.19 | 0.976 | Cl 81% |
| 67 | 3.36 to 3.51 | 1.10 | 0.24 | 0.975 | Cl 79% |
| 68 | 3.38 to 3.55 | 1.10 | 0.23 | 0.975 | Cl 79% |
| 69 | 3.41 to 3.59 | 1.13 | 0.27 | 0.974 | Cl 80% |
| 70 | 3.43 to 3.63 | 1.17 | 0.35 | 0.974 | Cl 80% |
| 71 | 3.47 to 3.65 | 1.24 | 0.35 | 0.973 | Cl 84% |
| 72 | 3.49 to 3.69 | 1.22 | 0.42 | 0.973 | Cl 82% |
| 73 | 3.51 to 3.71 | 1.30 | 0.31 | 0.973 | Cl 83% |
| 74 | 3.54 to 3.74 | 1.22 | 0.18 | 0.972 | Cl 80% |
| 75 | 3.56 to 3.79 | 1.22 | 0.32 | 0.971 | Cl 78% |
| 76 | 3.60 to 3.90 | 1.03 | 0.38 | 0.970 | Cl 78% |
| 77 | 3.65 to 3.93 | 1.08 | 0.23 | 0.970 | Cl 80% |
| 78 | 3.69 to 3.96 | 1.13 | 0.30 | 0.969 | Cl 85% |
| 79 | 3.73 to 4.00 | 1.05 | 0.34 | 0.969 | Cl 80% |
| 80 | 3.77 to 4.01 | 1.23 | 0.16 | 0.968 | Cl 86% |
| 81 | 3.80 to 4.04 | 1.31 | 0.16 | 0.968 | Cl 86% |
| 82 | 3.82 to 4.08 | 1.39 | 0.17 | 0.967 | Cl 88% |
| 83 | 3.89 to 4.10 | 1.24 | 0.27 | 0.967 | Cl 87% |
| 84 | 3.93 to 4.13 | 1.33 | 0.26 | 0.966 | Cl 88% |
| 85 | 3.99 to 4.15 | 1.31 | 0.31 | 0.965 | Cl 89% |
| 86 | 4.06 to 4.18 | 1.39 | 0.16 | 0.965 | Cl 91% |
| 87 | 4.09 to 4.19 | 1.31 | 0.19 | 0.964 | Cl 90% |
| 88 | 4.14 to 4.24 | 1.32 | 0.12 | 0.963 | Cl 91% |
| 89 | 4.18 to 4.31 | 1.24 | 0.23 | 0.962 | Cl 88% |
| 90 | 4.21 to 4.35 | 1.27 | 0.14 | 0.962 | Cl 89% |
| 91 | 4.24 to 4.39 | 1.06 | 0.43 | 0.961 | Cl 84% |
| 92 | 4.30 to 4.43 | 1.07 | 0.52 | 0.960 | Cl 83% |
| 93 | 4.36 to 4.50 | 1.20 | 0.30 | 0.959 | Cl 89% |
| 94 | 4.40 to 4.56 | 1.31 | 0.12 | 0.958 | Cl 90% |
| 95 | 4.44 to 4.61 | 1.35 | 0.10 | 0.957 | Cl 88% |
| 96 | 4.52 to 4.64 | 1.26 | 0.11 | 0.956 | Cl 87% |
| 97 | 4.54 to 4.69 | 1.26 | 0.12 | 0.955 | Cl 88% |
| 98 | 4.60 to 4.74 | 1.26 | 0.19 | 0.954 | Cl 92% |
| 99 | 4.66 to 4.80 | 1.28 | 0.19 | 0.954 | Cl 92% |
| 100 | 4.70 to 4.83 | 1.23 | 0.15 | 0.953 | Cl 91% |
| 101 | 4.77 to 4.87 | 1.22 | 0.17 | 0.952 | Cl 91% |
| 102 | 4.83 to 4.94 | 1.34 | 0.20 | 0.951 | Cl 93% |
| 103 | 4.87 to 4.98 | 1.28 | 0.15 | 0.950 | Cl 92% |
| 104 | 4.91 to 5.04 | 1.28 | 0.15 | 0.949 | Cl 92% |
| 105 | 4.95 to 5.14 | 1.11 | 0.06 | 0.947 | Cl 94% |
| 106 | 5.01 to 5.20 | 1.20 | 0.08 | 0.946 | Cl 92% |
| 107 | 5.07 to 5.24 | 1.04 | 0.07 | 0.945 | Cl 95% |
| 108 | 5.11 to 5.33 | 1.15 | 0.08 | 0.944 | Cl 92% |
| 109 | 5.13 to 5.39 | 1.23 | 0.13 | 0.943 | Cl 93% |
| 110 | 5.14 to 5.47 | 1.06 | 0.07 | 0.941 | Cl 93% |
| 111 | 5.21 to 5.54 | 1.00 | 0.10 | 0.940 | Cl 95% |
| 112 | 5.26 to 5.58 | 0.95 | 0.09 | 0.939 | Cl 96% |
| 113 | 5.34 to 5.62 | 0.94 | 0.13 | 0.938 | Cl 96% |
| 114 | 5.37 to 5.65 | 0.98 | 0.09 | 0.937 | Cl 96% |
| 115 | 5.40 to 5.71 | 1.02 | 0.05 | 0.936 | Cl 96% |
| 116 | 5.46 to 5.75 | 0.93 | 0.07 | 0.935 | Cl 96% |
| 117 | 5.61 to 5.81 | 0.94 | 0.06 | 0.933 | Cl 95% |
| 118 | 5.71 to 5.84 | 0.99 | 0.07 | 0.932 | Cl 95% |
| 119 | 5.81 to 5.98 | 0.92 | 0.05 | 0.929 | Cl 95% |
| 120 | 5.84 to 6.07 | 0.95 | 0.09 | 0.928 | Cl 94% |
| 121 | 5.92 to 6.13 | 0.91 | 0.08 | 0.926 | Cl 93% |
| 122 | 5.95 to 6.17 | 0.95 | 0.11 | 0.925 | Cl 93% |
| 123 | 5.99 to 6.23 | 0.93 | 0.05 | 0.923 | Cl 92% |
| 124 | 6.06 to 6.28 | 1.00 | 0.13 | 0.922 | Cl 93% |
| 125 | 6.22 to 6.34 | 0.84 | 0.12 | 0.920 | Cl 93% |
| 126 | 6.33 to 6.38 | 0.75 | 0.06 | 0.918 | Cl 93% |
| 127 | 6.36 to 6.41 | 0.71 | 0.07 | 0.917 | Cl 93% |
| 128 | 6.40 to 6.47 | 0.64 | 0.04 | 0.916 | Cl 93% |
| 129 | 6.45 to 6.59 | 0.27 | 0.29 | 0.914 | Cl 94% |
| 130 | 6.49 to 6.67 | 0.32 | 0.20 | 0.912 | Cl 92% |
| 131 | 6.52 to 6.82 | 0.40 | 0.17 | 0.910 | Cl 91% |
| 132 | 6.66 to 6.87 | 0.30 | 0.31 | 0.908 | Cl 89% |
| 133 | 6.78 to 6.91 | 0.26 | 0.21 | 0.905 | Cl 85% |
| 134 | 6.84 to 6.95 | 0.28 | 0.07 | 0.904 | Cl 79% |
| 135 | 6.85 to 7.05 | 0.17 | 0.18 | 0.903 | Cl 86% |
| 136 | 6.92 to 7.12 | 0.10 | 0.24 | 0.901 | Cl 92% |
| 137 | 7.04 to 7.17 | 0.13 | 0.34 | 0.900 | Cl 91% |
| 138 | 7.08 to 7.22 | −0.11 | 0.31 | 0.898 | Cl 92% |
| 139 | 7.16 to 7.28 | −0.12 | 0.21 | 0.896 | Cl 92% |
| 140 | 7.19 to 7.32 | 0.20 | 0.21 | 0.895 | Cl 91% |
| 141 | 7.25 to 7.39 | 0.40 | 0.13 | 0.893 | Cl 90% |
| 142 | 7.27 to 7.46 | 0.32 | 0.12 | 0.893 | Cl 86% |
| 143 | 7.29 to 7.50 | 0.26 | 0.14 | 0.892 | Cl 85% |
| 144 | 7.32 to 7.53 | 0.41 | 0.12 | 0.891 | Cl 84% |
| 145 | 7.34 to 7.55 | 0.38 | 0.09 | 0.890 | Cl 84% |
| 146 | 7.41 to 7.58 | 0.34 | 0.28 | 0.889 | Cl 82% |
| 147 | 7.42 to 7.62 | 0.43 | 0.15 | 0.888 | Cl 82% |
| 148 | 7.47 to 7.65 | 0.40 | 0.15 | 0.887 | Cl 82% |
| 149 | 7.49 to 7.69 | 0.30 | 0.25 | 0.886 | Cl 82% |
| 150 | 7.52 to 7.72 | 0.35 | 0.22 | 0.885 | Cl 81% |
| 151 | 7.56 to 7.76 | 0.41 | 0.29 | 0.884 | Cl 79% |
| 152 | 7.59 to 7.84 | 0.24 | 0.17 | 0.883 | Cl 84% |
| 153 | 7.64 to 7.88 | 0.11 | 0.24 | 0.881 | Cl 86% |
| 154 | 7.68 to 7.98 | 0.17 | 0.31 | 0.880 | Cl 85% |
| 155 | 7.71 to 8.03 | 0.19 | 0.33 | 0.879 | Cl 85% |
| 156 | 7.75 to 8.08 | 0.10 | 0.27 | 0.877 | Cl 86% |
| 157 | 7.78 to 8.12 | 0.15 | 0.22 | 0.875 | Cl 89% |
| 158 | 7.82 to 8.17 | 0.23 | 0.24 | 0.874 | Cl 89% |
| 159 | 7.84 to 8.23 | 0.13 | 0.19 | 0.873 | Cl 90% |
| 160 | 7.86 to 8.27 | 0.03 | 0.12 | 0.872 | Cl 91% |
| 161 | 7.90 to 8.33 | −0.06 | 0.17 | 0.871 | Cl 90% |
| 162 | 7.96 to 8.37 | −0.10 | 0.15 | 0.868 | Cl 89% |
| 163 | 8.00 to 8.40 | 0.05 | 0.26 | 0.867 | Cl 90% |
| 164 | 8.16 to 8.45 | 0.24 | 0.18 | 0.865 | Cl 93% |
| 165 | 8.38 to 8.50 | −0.22 | 0.29 | 0.861 | Cl 90% |
| 166 | 8.41 to 8.53 | −0.10 | 0.15 | 0.860 | Cl 90% |
| 167 | 8.49 to 8.63 | −0.10 | 0.17 | 0.857 | Cl 90% |
| 168 | 8.53 to 8.68 | 0.06 | 0.18 | 0.856 | Cl 86% |
| 169 | 8.56 to 8.70 | −0.07 | 0.12 | 0.855 | Cl 85% |
| 170 | 8.61 to 8.73 | −0.15 | 0.19 | 0.854 | Cl 86% |
| 171 | 8.65 to 8.80 | 0.00 | 0.17 | 0.853 | Cl 81% |
| 172 | 8.69 to 8.90 | 0.11 | 0.22 | 0.851 | Cl 81% |
| 173 | 8.73 to 8.94 | 0.03 | 0.18 | 0.849 | Cl 80% |
| 174 | 8.76 to 8.98 | 0.13 | 0.25 | 0.848 | Cl 84% |
| 175 | 8.77 to 9.03 | 0.09 | 0.26 | 0.846 | Cl 83% |
| 176 | 8.90 to 9.18 | 0.05 | 0.25 | 0.844 | Cl 80% |
| 177 | 9.06 to 9.26 | −0.06 | 0.17 | 0.839 | Cl 79% |
| 178 | 9.10 to 9.31 | −0.03 | 0.16 | 0.838 | Cl 78% |
| 179 | 9.55 to 9.77 | 0.30 | 0.05 | 0.824 | Cl 73% |
| 180 | 9.58 to 9.81 | 0.33 | 0.04 | 0.823 | Cl 72% |

#### Expansion to first order

Warming at a fixed cell builds up a thermal pressure, positive in compression, whose slope with temperature is Σ c·γᵢ/V over the modes, where c is a mode's heat capacity. Letting the cell yield turns that into α = S·Σ c·γ/V. At 300 K, Cv = 2.8279 k per atom and V = 26.347 Å³ per atom, so Cv/V = 1.4819 MPa/K.

| Direction | γ, weighted by heat capacity | Thermal pressure's slope (MPa/K) | α (10⁻⁶/K) |
| --- | --- | --- | --- |
| xx | 1.046 | 1.550 | 13.15 |
| yy | 1.065 | 1.579 | 30.55 |
| zz | 0.878 | 1.302 | 42.39 |
| yz | −0.327 | −0.484 | −14.66 |
| xz | 0.003 | 0.005 | −0.47 |
| xy | −0.005 | −0.008 | −1.90 |

The first three add up to a volume coefficient of 86.1×10⁻⁶/K, and the shears are engineering strains. The tensor's principal values are 13.1, 27.1, 45.9×10⁻⁶/K. Zero-point motion alone swells the static cell by 0.66% in volume. The heat capacity at constant pressure adds T·V·α·C·α, which is 0.0749 k per atom at 300 K.

| T (K) | γ = αBV/Cv | α along a (10⁻⁶/K) | along b | along c | α volume | Volume over the static one (%) | Cp (J/(K mol of atoms)) |
| --- | --- | --- | --- | --- | --- | --- | --- |
| 30 | 1.526 | 0.18 | 10.37 | 20.97 | 30.97 | 0.700 | 4.768 |
| 40 | 1.379 | 1.86 | 13.68 | 26.10 | 40.49 | 0.736 | 6.905 |
| 50 | 1.278 | 3.57 | 16.44 | 30.29 | 48.61 | 0.781 | 8.953 |
| 75 | 1.114 | 7.02 | 21.43 | 37.19 | 63.07 | 0.922 | 13.364 |
| 100 | 1.019 | 9.20 | 24.53 | 40.74 | 71.52 | 1.091 | 16.611 |
| 125 | 0.962 | 10.55 | 26.51 | 42.64 | 76.58 | 1.277 | 18.874 |
| 150 | 0.927 | 11.42 | 27.80 | 43.73 | 79.76 | 1.472 | 20.446 |
| 200 | 0.889 | 12.38 | 29.29 | 44.85 | 83.30 | 1.881 | 22.373 |
| 250 | 0.869 | 12.87 | 30.07 | 45.38 | 85.08 | 2.303 | 23.455 |
| 300 | 0.859 | 13.15 | 30.52 | 45.67 | 86.09 | 2.731 | 24.135 |
| 350 | 0.852 | 13.33 | 30.80 | 45.84 | 86.72 | 3.163 | 24.605 |
| 400 | 0.848 | 13.44 | 30.99 | 45.95 | 87.14 | 3.598 | 24.955 |
| 450 | 0.845 | 13.52 | 31.12 | 46.03 | 87.42 | 4.034 | 25.233 |
| 500 | 0.843 | 13.58 | 31.21 | 46.09 | 87.63 | 4.472 | 25.464 |
| 600 | 0.840 | 13.65 | 31.34 | 46.16 | 87.90 | 5.349 | 25.845 |

Under 30 K the mesh is too coarse for the few modes that count. By 700 K the strain from warming has passed 1.7% in the mean or 3% in one direction, and a theory of first order gives no value.

#### The quasi-harmonic approximation over volume

At each of these volumes the cell's shape and the atoms were relaxed in the static potential, and the phonons were calculated again. Energies are in meV per atom, the static one being measured from the static minimum.

| Change (%) | Volume (Å³/atom) | Static energy | Static pressure (GPa) | Lowest mode (THz) | Mean (THz) | Phonons' free energy at 0 K | 300 K | 600 K | 900 K | In the fit |
| --- | --- | --- | --- | --- | --- | --- | --- | --- | --- | --- |
| −3.5 | 25.425 | 1.72 | 0.640 | 0.44i | 4.767 | 29.57 | −33.11 | −177.21 | −361.09 | yes |
| −2.0 | 25.820 | 0.53 | 0.335 | 0.45i | 4.720 | 29.28 | −34.15 | −179.23 | −364.09 | yes |
| −1.0 | 26.083 | 0.13 | 0.158 | 0.45i | 4.691 | 29.10 | −34.81 | −180.50 | −365.97 | yes |
| 0.0 | 26.347 | 0.00 | 0.000 | 0.45i | 4.665 | 28.94 | −35.44 | −181.72 | −367.77 | yes |
| 1.0 | 26.610 | 0.12 | −0.138 | 0.46i | 4.640 | 28.78 | −36.07 | −182.94 | −369.59 | yes |
| 2.0 | 26.874 | 0.44 | −0.258 | 0.46i | 4.617 | 28.64 | −36.64 | −184.05 | −371.25 | yes |
| 3.5 | 27.269 | 1.27 | −0.402 | 0.46i | 4.588 | 28.47 | −37.43 | −185.59 | −373.54 | yes |
| 5.0 | 27.664 | 2.39 | −0.504 | 0.46i | 4.566 | 28.33 | −38.05 | −186.79 | −375.32 | yes |
| 7.0 | 28.191 | 4.21 | −0.595 | 0.45i | 4.543 | 28.18 | −38.65 | −187.95 | −377.03 | no |
| 9.5 | 28.850 | 6.81 | −0.669 | 0.44i | 4.518 | 28.03 | −39.40 | −189.39 | −379.16 | no |

Modes that are imaginary or under 0.1 THz are left out of the sums, and take their entropy with them. So the fit uses the longest run of volumes round the static one in which a real lowest mode keeps a third of its frequency, the share that is left out changes by under 0.05%, the cell relaxed, and the results lie on smooth curves.

The static energy is fitted by a third-order Birch–Murnaghan curve, which gives the calculated pressures within 0.01 GPa, and the phonons' free energy by a parabola, which misses it at 300 K by at most 0.039 meV per atom. Their sum F is least at the equilibrium volume. There B = V·∂²F/∂V², α = (∂s/∂V)/B with s the entropy, and Cp = Cv + T·V·B·α².

| T (K) | Volume (Å³/atom) | B (GPa) | α volume (10⁻⁶/K) | The same to first order | Cp (J/(K mol of atoms)) |
| --- | --- | --- | --- | --- | --- |
| 0 | 26.5147 | 14.3 | 0.0 | 0.0 | 0.000 |
| 50 | 26.5439 | 14.2 | 44.2 | 48.6 | 9.004 |
| 75 | 26.5780 | 14.0 | 58.0 | 63.1 | 13.400 |
| 100 | 26.6194 | 13.8 | 66.1 | 71.5 | 16.621 |
| 125 | 26.6653 | 13.7 | 71.0 | 76.6 | 18.856 |
| 150 | 26.7135 | 13.5 | 73.9 | 79.8 | 20.399 |
| 200 | 26.8148 | 13.1 | 77.1 | 83.3 | 22.269 |
| 250 | 26.9195 | 12.8 | 78.5 | 85.1 | 23.293 |
| 300 | 27.0259 | 12.5 | 79.0 | 86.1 | 23.913 |
| 350 | 27.1328 | 12.2 | 79.0 | 86.7 | 24.319 |
| 400 | 27.2403 | 12.0 | 78.7 | 87.1 | 24.602 |
| 450 | 27.3473 | 11.7 | 78.1 | 87.4 | 24.809 |
| 500 | 27.4536 | 11.5 | 77.3 | 87.6 | 24.964 |

By 600 K the least free energy has left the volumes in the fit, and no value is given.

#### Error bars

The first-order calculation was repeated with a supercell of 240 atoms, a mesh of 14×2×2 and strains of ±1.0%. Its lowest mode is 0.24i THz. At 300 K the two runs give the following.

| Run | α along a (10⁻⁶/K) | along b | along c | α volume | γ = αBV/Cv | Static B (GPa) | Cp (J/(K mol of atoms)) | Entropy (J/(K mol of atoms)) |
| --- | --- | --- | --- | --- | --- | --- | --- | --- |
| Main | 13.15 | 30.52 | 45.67 | 86.09 | 0.86 | 14.78 | 24.14 | 37.78 |
| Repeated | 12.41 | 30.70 | 46.40 | 86.17 | 0.86 | 14.79 | 24.15 | 37.84 |

The fit over volume was repeated without an outer volume.

| Fit | B (GPa) | α volume (10⁻⁶/K) |
| --- | --- | --- |
| All volumes | 12.52 | 79.02 |
| Without the smallest | 12.79 | 76.99 |
| Without the largest | 12.17 | 84.85 |

| Value | Source | Arithmetic | Change |
| --- | --- | --- | --- |
| Volume expansion, first order (10⁻⁶/K) | supercell, mesh and strain | 86.17 − 86.09 | 0.08 |
| Volume expansion, first order (10⁻⁶/K) | the two theories | 79.02 − 86.09 | −7.07 |
| Volume expansion, quasi-harmonic over volume (10⁻⁶/K) | the two theories | 86.09 − 79.02 | 7.07 |
| Volume expansion, quasi-harmonic over volume (10⁻⁶/K) | the fit's range | 84.85 − 79.02 | 5.83 |
| Grüneisen parameter, αBV/Cv | supercell, mesh and strain | 0.86 − 0.86 | 0.00 |
| Grüneisen parameter, αBV/Cv | the two theories | −7.07 × 0.0100, which is BV/Cv in 10⁶ K | −0.07 |
| Cp (J/(K mol of atoms)) | supercell, mesh and strain | 24.15 − 24.14 | 0.01 |
| Cp (J/(K mol of atoms)) | the expansion's bar | 2 × 7.07/86.09 × 0.62, which is Cp − Cv | 0.10 |
| Vibrational entropy (J/(K mol of atoms)) | supercell, mesh and strain | 37.84 − 37.78 | 0.06 |
| Static bulk modulus (GPa) | supercell, mesh and strain | 14.79 − 14.78 | 0.01 |
| Bulk modulus, quasi-harmonic over volume (GPa) | the fit's range | 12.17 − 12.52 | −0.35 |

A value's bar is the root of the sum of the squares of its changes, and at least one in the last place that is printed.

### The polymorph's values

| At 300 K | Value | Error bar | The bar covers | Spread among orderings |
| --- | --- | --- | --- | --- |
| Volume expansion, first order (10⁻⁶/K) | 86.6 | ±10.1 | supercell, mesh and strain; the two theories | 0.5 |
| Volume expansion, quasi-harmonic over volume (10⁻⁶/K) | 76.5 | ±11.9 | the two theories; the fit's range | 2.4 |
| Grüneisen parameter, αBV/Cv | 0.83 | ±0.10 | supercell, mesh and strain; the two theories | 0.03 |
| Cp (J/(K mol of atoms)) | 24.10 | ±0.13 | supercell, mesh and strain; the expansion's bar | 0.03 |
| Vibrational entropy (J/(K mol of atoms)) | 37.74 | ±0.07 | supercell, mesh and strain | 0.03 |
| Static bulk modulus (GPa) | 14.2 | ±0.1 | supercell, mesh and strain | 0.6 |
| Bulk modulus, quasi-harmonic over volume (GPa) | 11.6 | ±0.4 | the fit's range | 0.8 |
| Cp (J/(g K)) | 0.349 | ±0.002 | supercell, mesh and strain; the expansion's bar | 0.000 |
| Debye temperature of the hot limit, from the mean square frequency (K) | 328 | not calculated | nothing | 0 |

The linear expansion of ordering F2-176 at 300 K, to first order and in 10⁻⁶/K, is:

| Run | Along a | Along b | Along c | Least principal value | Middle | Greatest |
| --- | --- | --- | --- | --- | --- | --- |
| Main | 10.7 | 35.6 | 43.6 | 10.4 | 32.2 | 44.4 |
| Repeated with other settings | 9.9 | 33.6 | 45.6 | 9.3 | 30.2 | 46.2 |

As a test, six supercells were drawn from the harmonic phonons' own distribution of displacements, with zero-point motion. This is the rms force that the harmonic constants miss in them, as a share of the whole, at the first of 100, 300 and 600 K where it passes 40%. A large share need not shift an element's mean frequency much.

| T (K) | All atoms of ordering F2-176 | Cl | Bi | Dy | Zn |
| --- | --- | --- | --- | --- | --- |
| 600 | 47% | 47% | 52% | 42% | 40% |

| T (K) | All atoms of ordering F2-32 | Cl | Bi | Dy | Zn |
| --- | --- | --- | --- | --- | --- |
| 600 | 44% | 43% | 46% | 45% | 42% |

Each error bar is the weighted mean of the orderings' own. No bar covers anharmonicity beyond the quasi-harmonic level or the functional's error. For these phonons DFT's structure of ordering F2-176 was relaxed afresh in the learned potential, which changed it by 0.6% in volume and up to 0.39 Å in an atom's place. The phonons are those of the result, which can differ from the search's structure too. With the force constants interpolated between the supercell's own wave vectors, ordering F2-176 has imaginary modes down to 0.53i THz, which are left out of any sum that meets them. They may be artefacts of that interpolation. False softness tends to overstate the atoms' thermal motion, and makes other values that hang on the lowest modes less sure. For these phonons DFT's structure of ordering F2-32 was relaxed afresh in the learned potential, which changed it by 0.8% in volume and up to 0.39 Å in an atom's place. The phonons are those of the result, which can differ from the search's structure too. With the force constants interpolated between the supercell's own wave vectors, ordering F2-32 has imaginary modes down to 0.48i THz, which are left out of any sum that meets them. They may be artefacts of that interpolation. False softness tends to overstate the atoms' thermal motion, and makes other values that hang on the lowest modes less sure. In ordering F2-176 47% of the rms force at 600 K isn't harmonic, so its values at that temperature and above are rough. In ordering F2-32 44% of the rms force at 600 K isn't harmonic, so its values at that temperature and above are rough. No separate long-range electric term is added to the phonons, so the splitting of longitudinal from transverse optical modes is missing at Γ and rough near it. Values above room temperature assume that the phase survives.

## Thermal conductivity of the lattice of polymorph F2

The phonons here are calculated in the learned interatomic potential that was used for the structure search.

Phonons carry heat in two ways. Each mode travels as a particle until it is scattered, which gives κ = Σ c·v·v·τ/V from its heat capacity c, group velocity v and lifetime τ. Where branches lie closer together than their widths, heat also passes between them like a wave. That second part, the coherence, comes from the terms of the Green–Kubo formula that join two different branches at one wave vector, each weighted by a Lorentzian of their difference in frequency with the sum of their widths. It is negligible in simple crystals, but its share grows with temperature, and it can dominate in large or soft cells. Both need the modes' widths, and so the cubic part of the energy.

Polymorph F2 is an ensemble of orderings. The values are for ordering F2-176 (P1, 60 atoms) and ordering F2-32 (P1, 60 atoms), which stand for 52% and 46% of its weight at 300 K, each for itself and for any uncalculated orderings that are assigned to it. Its values are their averages with those weights, scaled to add up to one, at every temperature, and a spread is their weighted standard deviation. Each is a periodic ordering, so disorder within a crystal isn't included. The structure F2-1 wasn't calculated here. Its share is assigned to F2-32, which has nearly the same energy and volume in DFT.

### Ordering F2-176

The structure (60 atoms in the primitive cell) is at rest in the potential, and its harmonic constants come from a supercell of 300 atoms.

#### How anharmonic it is

Six supercells were drawn at each temperature from the harmonic phonons' own distribution of displacements, with zero-point motion and without modes under 0.3 THz. The measure is the rms of the force that the harmonic constants miss, over the rms of the whole force. Perturbation theory is taken here to be rough where that passes 0.4.

| T (K) | All atoms | Cl | Bi | Dy | Zn |
| --- | --- | --- | --- | --- | --- |
| 100 | 0.204 | 0.192 | 0.239 | 0.184 | 0.243 |
| 300 | 0.312 | 0.298 | 0.330 | 0.329 | 0.353 |
| 600 | 0.474 | 0.473 | 0.517 | 0.422 | 0.405 |

#### Third-order force constants

Each atom of the primitive cell was moved by ±0.03 Å along each axis, together with each atom within 6.22 Å of it, in a supercell of 240 atoms. That took 83,232 supercells. From the force F on a third atom, Φ = −[F(+,+) − F(+,−) − F(−,+) + F(−,−)]/(4h²), where h is the step. The constants were kept for the 43,170 ordered sets of three atoms, the first in the primitive cell, that all lie within that range of one another. They should not depend on the order of the three, and averaging over the orders changed them by 0.70%. They should also sum to zero over any one atom, since moving the whole crystal costs nothing. The cut-off breaks that rule slightly, and restoring it changed them by 1.48%.

#### Widths

A mode decays into two others, or merges with one, at a rate given by the golden rule, and its width is that rate over 2π. The sum runs over a mesh of 108 wave vectors, of which 55 are distinct, with tetrahedra for the conservation of energy. Natural isotopes add a width that doesn't depend on temperature. Widths here are full widths in THz, and a lifetime is τ = 1/(2π × width). These are the optical modes at Γ. The rule fails for a mode that is wider than its frequency, and overstates the isotopes' width in a flat branch. No separate long-range electric term is added to the phonons, so the splitting of longitudinal from transverse optical modes is missing at Γ and rough near it.

| Mode | THz | Width at 100 K | 300 K | 600 K | From isotopes | Lifetime at 300 K (ps) |
| --- | --- | --- | --- | --- | --- | --- |
| 4 | 0.28 | 0.0341 | 0.1040 | 0.2083 | 0.0000 | 1.53 |
| 5 | 0.44 | 0.0129 | 0.0398 | 0.0799 | 0.0000 | 4.00 |
| 6 | 0.48 | 0.0220 | 0.0674 | 0.1352 | 0.0000 | 2.36 |
| 7 | 0.51 | 0.0087 | 0.0275 | 0.0554 | 0.0000 | 5.78 |
| 8 | 0.59 | 0.0074 | 0.0236 | 0.0475 | 0.0000 | 6.75 |
| 9 | 0.63 | 0.0223 | 0.0704 | 0.1415 | 0.0000 | 2.26 |
| 10 | 0.70 | 0.0193 | 0.0610 | 0.1229 | 0.0000 | 2.61 |
| 11 | 0.72 | 0.0090 | 0.0287 | 0.0578 | 0.0000 | 5.55 |
| 12 | 0.73 | 0.0069 | 0.0228 | 0.0462 | 0.0000 | 6.96 |
| 13 | 0.76 | 0.0068 | 0.0239 | 0.0488 | 0.0000 | 6.66 |
| 14 | 0.76 | 0.0143 | 0.0465 | 0.0938 | 0.0000 | 3.43 |
| 15 | 0.79 | 0.0125 | 0.0403 | 0.0814 | 0.0000 | 3.95 |
| 16 | 0.85 | 0.0195 | 0.0628 | 0.1266 | 0.0000 | 2.53 |
| 17 | 0.88 | 0.0088 | 0.0284 | 0.0573 | 0.0000 | 5.60 |
| 18 | 0.88 | 0.0110 | 0.0365 | 0.0740 | 0.0000 | 4.35 |
| 19 | 0.91 | 0.0095 | 0.0309 | 0.0623 | 0.0000 | 5.15 |
| 20 | 0.98 | 0.0162 | 0.0522 | 0.1052 | 0.0000 | 3.05 |
| 21 | 1.03 | 0.0131 | 0.0466 | 0.0951 | 0.0000 | 3.41 |
| 22 | 1.13 | 0.0187 | 0.0600 | 0.1209 | 0.0000 | 2.65 |
| 23 | 1.14 | 0.0125 | 0.0423 | 0.0859 | 0.0000 | 3.76 |
| 24 | 1.17 | 0.0182 | 0.0608 | 0.1231 | 0.0001 | 2.62 |
| 25 | 1.19 | 0.0308 | 0.0958 | 0.1924 | 0.0002 | 1.66 |
| 26 | 1.28 | 0.0289 | 0.0924 | 0.1865 | 0.0002 | 1.72 |
| 27 | 1.30 | 0.0385 | 0.1215 | 0.2445 | 0.0001 | 1.31 |
| 28 | 1.31 | 0.0288 | 0.0921 | 0.1857 | 0.0005 | 1.72 |
| 29 | 1.37 | 0.0522 | 0.1616 | 0.3245 | 0.0004 | 0.983 |
| 30 | 1.39 | 0.0700 | 0.2137 | 0.4284 | 0.0002 | 0.744 |
| 31 | 1.41 | 0.0255 | 0.0829 | 0.1676 | 0.0004 | 1.91 |
| 32 | 1.44 | 0.0210 | 0.0695 | 0.1408 | 0.0002 | 2.29 |
| 33 | 1.47 | 0.0218 | 0.0735 | 0.1491 | 0.0003 | 2.16 |
| 34 | 1.48 | 0.0200 | 0.0657 | 0.1330 | 0.0002 | 2.41 |
| 35 | 1.49 | 0.0257 | 0.0830 | 0.1675 | 0.0001 | 1.91 |
| 36 | 1.55 | 0.0303 | 0.0991 | 0.2003 | 0.0001 | 1.60 |
| 37 | 1.57 | 0.0279 | 0.0925 | 0.1872 | 0.0001 | 1.72 |
| 38 | 1.58 | 0.0482 | 0.1514 | 0.3045 | 0.0001 | 1.05 |
| 39 | 1.67 | 0.0197 | 0.0674 | 0.1368 | 0.0002 | 2.35 |
| 40 | 1.68 | 0.0274 | 0.0921 | 0.1866 | 0.0011 | 1.71 |
| 41 | 1.68 | 0.0228 | 0.0774 | 0.1569 | 0.0009 | 2.03 |
| 42 | 1.69 | 0.0227 | 0.0777 | 0.1579 | 0.0012 | 2.02 |
| 43 | 1.94 | 0.1138 | 0.3551 | 0.7134 | 0.0005 | 0.448 |
| 44 | 2.06 | 0.0645 | 0.2089 | 0.4215 | 0.0003 | 0.761 |
| 45 | 2.08 | 0.0597 | 0.1938 | 0.3909 | 0.0001 | 0.821 |
| 46 | 2.15 | 0.1064 | 0.3496 | 0.7061 | 0.0035 | 0.451 |
| 47 | 2.17 | 0.0782 | 0.2533 | 0.5107 | 0.0026 | 0.622 |
| 48 | 2.37 | 0.0353 | 0.1156 | 0.2335 | 0.0066 | 1.30 |
| 49 | 2.53 | 0.1216 | 0.3846 | 0.7738 | 0.0005 | 0.413 |
| 50 | 2.68 | 0.0891 | 0.2885 | 0.5819 | 0.0003 | 0.551 |
| 51 | 2.74 | 0.0123 | 0.0392 | 0.0792 | 0.0044 | 3.65 |
| 52 | 2.75 | 0.0054 | 0.0168 | 0.0338 | 0.0043 | 7.55 |
| 53 | 2.80 | 0.1533 | 0.4777 | 0.9605 | 0.0009 | 0.333 |
| 54 | 2.94 | 0.1222 | 0.4006 | 0.8094 | 0.0009 | 0.396 |
| 55 | 3.01 | 0.0486 | 0.1608 | 0.3254 | 0.0057 | 0.956 |
| 56 | 3.05 | 0.0591 | 0.1894 | 0.3818 | 0.0084 | 0.805 |
| 57 | 3.08 | 0.0344 | 0.1099 | 0.2215 | 0.0298 | 1.14 |
| 58 | 3.10 | 0.1498 | 0.4697 | 0.9443 | 0.0062 | 0.334 |
| 59 | 3.13 | 0.0561 | 0.1887 | 0.3826 | 0.0051 | 0.821 |
| 60 | 3.15 | 0.0543 | 0.1766 | 0.3566 | 0.0042 | 0.881 |
| 61 | 3.19 | 0.0614 | 0.2053 | 0.4160 | 0.0015 | 0.769 |
| 62 | 3.22 | 0.1044 | 0.3179 | 0.6372 | 0.0127 | 0.481 |
| 63 | 3.28 | 0.0515 | 0.1660 | 0.3349 | 0.0056 | 0.928 |
| 64 | 3.30 | 0.0485 | 0.1540 | 0.3101 | 0.0050 | 1.00 |
| 65 | 3.31 | 0.0625 | 0.1933 | 0.3881 | 0.0044 | 0.805 |
| 66 | 3.33 | 0.0582 | 0.1852 | 0.3732 | 0.0062 | 0.832 |
| 67 | 3.34 | 0.0659 | 0.2139 | 0.4318 | 0.0033 | 0.733 |
| 68 | 3.38 | 0.0759 | 0.2386 | 0.4802 | 0.0096 | 0.641 |
| 69 | 3.41 | 0.0522 | 0.1676 | 0.3382 | 0.0103 | 0.894 |
| 70 | 3.43 | 0.0606 | 0.1969 | 0.3978 | 0.0068 | 0.781 |
| 71 | 3.44 | 0.0572 | 0.1866 | 0.3770 | 0.0074 | 0.820 |
| 72 | 3.48 | 0.0525 | 0.1728 | 0.3494 | 0.0091 | 0.875 |
| 73 | 3.49 | 0.0679 | 0.2221 | 0.4488 | 0.0032 | 0.707 |
| 74 | 3.53 | 0.0605 | 0.1954 | 0.3943 | 0.0057 | 0.792 |
| 75 | 3.57 | 0.0894 | 0.2874 | 0.5796 | 0.0066 | 0.541 |
| 76 | 3.60 | 0.0653 | 0.2172 | 0.4397 | 0.0052 | 0.716 |
| 77 | 3.66 | 0.0819 | 0.2544 | 0.5113 | 0.0056 | 0.612 |
| 78 | 3.71 | 0.0830 | 0.2757 | 0.5582 | 0.0012 | 0.575 |
| 79 | 3.76 | 0.0457 | 0.1494 | 0.3021 | 0.0055 | 1.03 |
| 80 | 3.82 | 0.1076 | 0.3388 | 0.6821 | 0.0025 | 0.466 |
| 81 | 3.88 | 0.1112 | 0.3497 | 0.7040 | 0.0032 | 0.451 |
| 82 | 3.92 | 0.1115 | 0.3658 | 0.7398 | 0.0040 | 0.430 |
| 83 | 3.98 | 0.0950 | 0.3026 | 0.6100 | 0.0047 | 0.518 |
| 84 | 4.02 | 0.0864 | 0.2724 | 0.5483 | 0.0038 | 0.576 |
| 85 | 4.09 | 0.0923 | 0.2979 | 0.6012 | 0.0032 | 0.529 |
| 86 | 4.13 | 0.1229 | 0.3781 | 0.7590 | 0.0066 | 0.414 |
| 87 | 4.20 | 0.1145 | 0.3487 | 0.6992 | 0.0068 | 0.448 |
| 88 | 4.23 | 0.0749 | 0.2373 | 0.4778 | 0.0105 | 0.642 |
| 89 | 4.31 | 0.0991 | 0.3017 | 0.6050 | 0.0041 | 0.520 |
| 90 | 4.32 | 0.0990 | 0.3106 | 0.6250 | 0.0031 | 0.507 |
| 91 | 4.43 | 0.0808 | 0.2542 | 0.5118 | 0.0134 | 0.595 |
| 92 | 4.48 | 0.0971 | 0.3080 | 0.6205 | 0.0070 | 0.505 |
| 93 | 4.53 | 0.1213 | 0.3725 | 0.7477 | 0.0250 | 0.400 |
| 94 | 4.57 | 0.1185 | 0.3638 | 0.7301 | 0.0048 | 0.432 |
| 95 | 4.65 | 0.2148 | 0.6438 | 1.2886 | 0.0057 | 0.245 |
| 96 | 4.72 | 0.0775 | 0.2431 | 0.4893 | 0.0265 | 0.590 |
| 97 | 4.74 | 0.1437 | 0.4276 | 0.8553 | 0.0086 | 0.365 |
| 98 | 4.81 | 0.1407 | 0.4219 | 0.8446 | 0.0032 | 0.374 |
| 99 | 4.82 | 0.0990 | 0.2990 | 0.5990 | 0.0070 | 0.520 |
| 100 | 4.91 | 0.0746 | 0.2292 | 0.4602 | 0.0118 | 0.660 |
| 101 | 4.95 | 0.0951 | 0.2903 | 0.5825 | 0.0089 | 0.532 |
| 102 | 4.95 | 0.0957 | 0.2886 | 0.5781 | 0.0082 | 0.536 |
| 103 | 4.98 | 0.1087 | 0.3287 | 0.6587 | 0.0097 | 0.470 |
| 104 | 5.02 | 0.0742 | 0.2313 | 0.4652 | 0.0120 | 0.654 |
| 105 | 5.04 | 0.0859 | 0.2583 | 0.5174 | 0.0240 | 0.564 |
| 106 | 5.06 | 0.1005 | 0.3064 | 0.6148 | 0.0073 | 0.507 |
| 107 | 5.08 | 0.1015 | 0.3057 | 0.6124 | 0.0141 | 0.498 |
| 108 | 5.10 | 0.0823 | 0.2538 | 0.5098 | 0.0058 | 0.613 |
| 109 | 5.15 | 0.0852 | 0.2596 | 0.5207 | 0.0065 | 0.598 |
| 110 | 5.17 | 0.0733 | 0.2260 | 0.4540 | 0.0161 | 0.657 |
| 111 | 5.20 | 0.0791 | 0.2460 | 0.4947 | 0.0070 | 0.629 |
| 112 | 5.25 | 0.1152 | 0.3405 | 0.6808 | 0.0067 | 0.458 |
| 113 | 5.27 | 0.0888 | 0.2690 | 0.5394 | 0.0232 | 0.545 |
| 114 | 5.34 | 0.1014 | 0.3072 | 0.6158 | 0.0074 | 0.506 |
| 115 | 5.49 | 0.1552 | 0.4553 | 0.9093 | 0.0040 | 0.346 |
| 116 | 5.66 | 0.0912 | 0.2699 | 0.5396 | 0.0343 | 0.523 |
| 117 | 5.69 | 0.1070 | 0.3117 | 0.6222 | 0.0091 | 0.496 |
| 118 | 5.73 | 0.1094 | 0.3213 | 0.6417 | 0.0045 | 0.489 |
| 119 | 5.80 | 0.0729 | 0.2229 | 0.4471 | 0.0173 | 0.663 |
| 120 | 5.94 | 0.0849 | 0.2527 | 0.5055 | 0.0126 | 0.600 |
| 121 | 5.95 | 0.0969 | 0.2800 | 0.5581 | 0.0140 | 0.541 |
| 122 | 6.04 | 0.0974 | 0.2891 | 0.5780 | 0.0184 | 0.518 |
| 123 | 6.17 | 0.0714 | 0.2072 | 0.4132 | 0.0046 | 0.751 |
| 124 | 6.18 | 0.0803 | 0.2332 | 0.4653 | 0.0257 | 0.615 |
| 125 | 6.19 | 0.0905 | 0.2573 | 0.5122 | 0.0710 | 0.485 |
| 126 | 6.33 | 0.1026 | 0.2880 | 0.5725 | 0.0153 | 0.525 |
| 127 | 6.36 | 0.1112 | 0.3180 | 0.6332 | 0.0019 | 0.498 |
| 128 | 6.42 | 0.1291 | 0.3696 | 0.7362 | 0.0174 | 0.411 |
| 129 | 6.47 | 0.1486 | 0.4228 | 0.8414 | 0.0150 | 0.364 |
| 130 | 6.48 | 0.1107 | 0.3235 | 0.6457 | 0.0058 | 0.483 |
| 131 | 6.51 | 0.1819 | 0.5158 | 1.0262 | 0.0669 | 0.273 |
| 132 | 6.63 | 0.2640 | 0.7707 | 1.5381 | 0.0117 | 0.203 |
| 133 | 6.89 | 0.0753 | 0.2452 | 0.4967 | 0.4947 | 0.215 |
| 134 | 6.93 | 0.0697 | 0.2316 | 0.4699 | 0.0467 | 0.572 |
| 135 | 6.99 | 0.1572 | 0.4682 | 0.9367 | 0.0132 | 0.331 |
| 136 | 7.03 | 0.1472 | 0.4498 | 0.9030 | 0.0034 | 0.351 |
| 137 | 7.08 | 0.0605 | 0.1847 | 0.3711 | 0.2228 | 0.391 |
| 138 | 7.14 | 0.1408 | 0.3958 | 0.7865 | 0.0609 | 0.348 |
| 139 | 7.19 | 0.1746 | 0.4918 | 0.9777 | 0.0177 | 0.312 |
| 140 | 7.21 | 0.3835 | 1.0827 | 2.1516 | 0.0671 | 0.138 |
| 141 | 7.26 | 0.4795 | 1.3520 | 2.6863 | 0.0129 | 0.117 |
| 142 | 7.32 | 0.1350 | 0.3806 | 0.7565 | 0.0572 | 0.364 |
| 143 | 7.41 | 0.1662 | 0.4536 | 0.8983 | 0.0182 | 0.337 |
| 144 | 7.43 | 0.1153 | 0.3106 | 0.6143 | 0.0403 | 0.454 |
| 145 | 7.53 | 0.1316 | 0.3623 | 0.7181 | 0.0219 | 0.414 |
| 146 | 7.55 | 0.0733 | 0.2038 | 0.4046 | 0.0587 | 0.606 |
| 147 | 7.56 | 0.0708 | 0.1967 | 0.3905 | 0.0520 | 0.640 |
| 148 | 7.61 | 0.1312 | 0.3633 | 0.7205 | 0.0317 | 0.403 |
| 149 | 7.65 | 0.0252 | 0.0786 | 0.1582 | 0.1416 | 0.723 |
| 150 | 7.67 | 0.2060 | 0.5720 | 1.1347 | 0.0406 | 0.260 |
| 151 | 7.70 | 0.0302 | 0.0929 | 0.1867 | 0.0913 | 0.864 |
| 152 | 7.72 | 0.1207 | 0.3253 | 0.6431 | 0.0236 | 0.456 |
| 153 | 7.74 | 0.0366 | 0.1107 | 0.2219 | 0.2180 | 0.484 |
| 154 | 7.79 | 0.0509 | 0.1490 | 0.2974 | 0.0368 | 0.857 |
| 155 | 7.82 | 0.2029 | 0.5463 | 1.0801 | 0.0161 | 0.283 |
| 156 | 7.85 | 0.1351 | 0.3678 | 0.7280 | 0.0304 | 0.400 |
| 157 | 7.90 | 0.1399 | 0.3758 | 0.7428 | 0.0206 | 0.401 |
| 158 | 7.97 | 0.2401 | 0.6484 | 1.2821 | 0.0088 | 0.242 |
| 159 | 8.13 | 0.1138 | 0.3146 | 0.6240 | 0.0183 | 0.478 |
| 160 | 8.18 | 0.1547 | 0.4097 | 0.8084 | 0.0094 | 0.380 |
| 161 | 8.21 | 0.1106 | 0.2873 | 0.5657 | 0.0276 | 0.505 |
| 162 | 8.27 | 0.0827 | 0.2157 | 0.4249 | 0.0209 | 0.673 |
| 163 | 8.32 | 0.0918 | 0.2407 | 0.4744 | 0.0446 | 0.558 |
| 164 | 8.34 | 0.0875 | 0.2224 | 0.4366 | 0.0211 | 0.654 |
| 165 | 8.37 | 0.1816 | 0.4669 | 0.9178 | 0.0278 | 0.322 |
| 166 | 8.40 | 0.0984 | 0.2542 | 0.5000 | 0.0140 | 0.593 |
| 167 | 8.45 | 0.1271 | 0.3182 | 0.6236 | 0.0928 | 0.387 |
| 168 | 8.49 | 0.1495 | 0.3718 | 0.7279 | 0.0596 | 0.369 |
| 169 | 8.53 | 0.1058 | 0.2777 | 0.5471 | 0.1165 | 0.404 |
| 170 | 8.60 | 0.1052 | 0.2803 | 0.5530 | 0.0309 | 0.512 |
| 171 | 8.64 | 0.0596 | 0.1544 | 0.3037 | 0.1214 | 0.577 |
| 172 | 8.72 | 0.0399 | 0.1034 | 0.2035 | 0.0140 | 1.36 |
| 173 | 8.77 | 0.1431 | 0.3866 | 0.7640 | 0.0101 | 0.401 |
| 174 | 8.82 | 0.1040 | 0.2802 | 0.5536 | 0.0446 | 0.490 |
| 175 | 8.87 | 0.0695 | 0.1831 | 0.3609 | 0.0362 | 0.726 |
| 176 | 8.91 | 0.0635 | 0.1696 | 0.3347 | 0.0085 | 0.894 |
| 177 | 9.18 | 0.1626 | 0.4133 | 0.8106 | 0.0292 | 0.360 |
| 178 | 9.28 | 0.2063 | 0.5202 | 1.0192 | 0.0478 | 0.280 |
| 179 | 9.78 | 0.2048 | 0.4828 | 0.9379 | 0.1280 | 0.261 |
| 180 | 9.84 | 0.1256 | 0.2981 | 0.5796 | 0.1178 | 0.383 |

Over the whole mesh at 300 K, with the branches numbered by frequency and the means weighted by heat capacity:

| Branch | Mean THz | Heat capacity (kJ/(m³ K)) | Mean speed (km/s) | Mean width (THz) | Particle conductivity (mW/(m K)) |
| --- | --- | --- | --- | --- | --- |
| 1 | 0.54 | 7.0 | 0.852 | 0.1645 | 13.5 |
| 2 | 0.61 | 8.2 | 0.790 | 0.1312 | 24.6 |
| 3 | 0.73 | 8.6 | 0.714 | 0.0646 | 16.4 |
| 4 | 0.78 | 8.7 | 0.571 | 0.0683 | 4.9 |
| 5 | 0.83 | 8.7 | 0.582 | 0.0539 | 5.1 |
| 6 | 0.86 | 8.7 | 0.559 | 0.0541 | 6.0 |
| 7 | 0.90 | 8.7 | 0.551 | 0.0593 | 4.8 |
| 8 | 0.93 | 8.7 | 0.534 | 0.0617 | 4.1 |
| 9 | 0.97 | 8.7 | 0.521 | 0.0544 | 5.6 |
| 10 | 1.00 | 8.7 | 0.529 | 0.0582 | 6.6 |
| 11 | 1.03 | 8.7 | 0.503 | 0.0583 | 5.1 |
| 12 | 1.06 | 8.7 | 0.560 | 0.0596 | 6.7 |
| 13 | 1.10 | 8.7 | 0.468 | 0.0554 | 4.3 |
| 14 | 1.14 | 8.7 | 0.509 | 0.0632 | 3.8 |
| 15 | 1.19 | 8.7 | 0.502 | 0.0783 | 4.7 |
| 16 | 1.24 | 8.7 | 0.437 | 0.0720 | 3.0 |
| 17 | 1.29 | 8.7 | 0.467 | 0.0727 | 3.8 |
| 18 | 1.37 | 8.7 | 0.534 | 0.0709 | 3.2 |
| 19 | 1.42 | 8.7 | 0.522 | 0.0696 | 3.3 |
| 20 | 1.46 | 8.7 | 0.601 | 0.0593 | 3.8 |
| 21 | 1.49 | 8.7 | 0.599 | 0.0565 | 3.7 |
| 22 | 1.52 | 8.7 | 0.642 | 0.0577 | 4.8 |
| 23 | 1.55 | 8.7 | 0.584 | 0.0683 | 3.4 |
| 24 | 1.58 | 8.7 | 0.569 | 0.0772 | 3.7 |
| 25 | 1.63 | 8.7 | 0.555 | 0.0921 | 3.5 |
| 26 | 1.67 | 8.7 | 0.646 | 0.0937 | 3.3 |
| 27 | 1.72 | 8.7 | 0.583 | 0.1564 | 3.0 |
| 28 | 1.77 | 8.7 | 0.676 | 0.1038 | 5.3 |
| 29 | 1.79 | 8.7 | 0.680 | 0.0889 | 4.4 |
| 30 | 1.83 | 8.7 | 0.533 | 0.0949 | 1.8 |
| 31 | 1.87 | 8.7 | 0.473 | 0.1132 | 1.7 |
| 32 | 1.91 | 8.7 | 0.531 | 0.1025 | 2.0 |
| 33 | 1.95 | 8.7 | 0.676 | 0.1288 | 2.3 |
| 34 | 2.00 | 8.7 | 0.732 | 0.1164 | 3.0 |
| 35 | 2.05 | 8.7 | 0.777 | 0.1289 | 4.8 |
| 36 | 2.10 | 8.6 | 0.680 | 0.1254 | 4.3 |
| 37 | 2.16 | 8.6 | 0.843 | 0.1792 | 3.9 |
| 38 | 2.19 | 8.6 | 0.702 | 0.1707 | 2.3 |
| 39 | 2.22 | 8.6 | 0.673 | 0.1754 | 2.0 |
| 40 | 2.27 | 8.6 | 0.774 | 0.1751 | 3.3 |
| 41 | 2.31 | 8.6 | 0.829 | 0.1733 | 3.8 |
| 42 | 2.36 | 8.6 | 0.875 | 0.1640 | 7.8 |
| 43 | 2.42 | 8.6 | 1.020 | 0.1739 | 6.9 |
| 44 | 2.47 | 8.6 | 0.748 | 0.2063 | 2.9 |
| 45 | 2.53 | 8.6 | 0.493 | 0.1836 | 1.0 |
| 46 | 2.59 | 8.6 | 0.627 | 0.2051 | 1.1 |
| 47 | 2.65 | 8.6 | 0.650 | 0.2002 | 2.3 |
| 48 | 2.69 | 8.6 | 0.838 | 0.1616 | 5.8 |
| 49 | 2.76 | 8.6 | 0.717 | 0.1987 | 3.6 |
| 50 | 2.80 | 8.6 | 0.497 | 0.1986 | 1.0 |
| 51 | 2.86 | 8.6 | 0.347 | 0.2627 | 0.5 |
| 52 | 2.92 | 8.6 | 0.262 | 0.2151 | 0.2 |
| 53 | 2.97 | 8.6 | 0.477 | 0.1977 | 1.3 |
| 54 | 3.02 | 8.6 | 0.342 | 0.1750 | 1.4 |
| 55 | 3.06 | 8.6 | 0.208 | 0.1556 | 0.2 |
| 56 | 3.10 | 8.6 | 0.145 | 0.1733 | 0.1 |
| 57 | 3.13 | 8.6 | 0.137 | 0.2177 | 0.1 |
| 58 | 3.16 | 8.5 | 0.199 | 0.2380 | 0.2 |
| 59 | 3.19 | 8.5 | 0.212 | 0.1965 | 0.2 |
| 60 | 3.22 | 8.5 | 0.136 | 0.2189 | 0.0 |
| 61 | 3.27 | 8.5 | 0.175 | 0.2362 | 0.1 |
| 62 | 3.30 | 8.5 | 0.197 | 0.2343 | 0.1 |
| 63 | 3.33 | 8.5 | 0.197 | 0.2005 | 0.2 |
| 64 | 3.36 | 8.5 | 0.236 | 0.2101 | 0.4 |
| 65 | 3.38 | 8.5 | 0.301 | 0.2213 | 1.3 |
| 66 | 3.41 | 8.5 | 0.228 | 0.2009 | 0.2 |
| 67 | 3.44 | 8.5 | 0.242 | 0.2058 | 0.3 |
| 68 | 3.47 | 8.5 | 0.232 | 0.2379 | 0.3 |
| 69 | 3.51 | 8.5 | 0.240 | 0.2195 | 0.2 |
| 70 | 3.53 | 8.5 | 0.193 | 0.2381 | 0.1 |
| 71 | 3.57 | 8.5 | 0.295 | 0.2873 | 0.4 |
| 72 | 3.63 | 8.5 | 0.362 | 0.2099 | 0.5 |
| 73 | 3.67 | 8.5 | 0.317 | 0.2518 | 0.3 |
| 74 | 3.71 | 8.5 | 0.292 | 0.2924 | 0.2 |
| 75 | 3.74 | 8.5 | 0.259 | 0.3363 | 0.1 |
| 76 | 3.77 | 8.5 | 0.274 | 0.3052 | 0.2 |
| 77 | 3.82 | 8.5 | 0.307 | 0.3103 | 0.2 |
| 78 | 3.86 | 8.5 | 0.414 | 0.2801 | 0.5 |
| 79 | 3.90 | 8.5 | 0.377 | 0.2599 | 0.4 |
| 80 | 3.94 | 8.4 | 0.354 | 0.2626 | 0.4 |
| 81 | 3.98 | 8.4 | 0.361 | 0.2809 | 0.4 |
| 82 | 4.02 | 8.4 | 0.255 | 0.3018 | 0.2 |
| 83 | 4.06 | 8.4 | 0.277 | 0.2802 | 0.2 |
| 84 | 4.10 | 8.4 | 0.241 | 0.2859 | 0.2 |
| 85 | 4.13 | 8.4 | 0.356 | 0.2769 | 0.3 |
| 86 | 4.17 | 8.4 | 0.270 | 0.2876 | 0.1 |
| 87 | 4.20 | 8.4 | 0.198 | 0.2730 | 0.1 |
| 88 | 4.24 | 8.4 | 0.212 | 0.2888 | 0.1 |
| 89 | 4.28 | 8.4 | 0.350 | 0.2760 | 0.3 |
| 90 | 4.34 | 8.4 | 0.353 | 0.2416 | 0.7 |
| 91 | 4.38 | 8.4 | 0.393 | 0.2400 | 0.7 |
| 92 | 4.44 | 8.4 | 0.206 | 0.3448 | 0.1 |
| 93 | 4.50 | 8.4 | 0.161 | 0.3648 | 0.0 |
| 94 | 4.54 | 8.4 | 0.235 | 0.3273 | 0.1 |
| 95 | 4.60 | 8.3 | 0.216 | 0.3082 | 0.1 |
| 96 | 4.66 | 8.3 | 0.219 | 0.2922 | 0.1 |
| 97 | 4.69 | 8.3 | 0.198 | 0.3181 | 0.1 |
| 98 | 4.74 | 8.3 | 0.231 | 0.3214 | 0.1 |
| 99 | 4.80 | 8.3 | 0.272 | 0.2949 | 0.1 |
| 100 | 4.85 | 8.3 | 0.271 | 0.3071 | 0.1 |
| 101 | 4.91 | 8.3 | 0.295 | 0.3125 | 0.2 |
| 102 | 4.96 | 8.3 | 0.289 | 0.3087 | 0.1 |
| 103 | 5.02 | 8.3 | 0.261 | 0.3006 | 0.1 |
| 104 | 5.09 | 8.3 | 0.231 | 0.2990 | 0.1 |
| 105 | 5.14 | 8.3 | 0.209 | 0.3077 | 0.1 |
| 106 | 5.20 | 8.2 | 0.272 | 0.3024 | 0.2 |
| 107 | 5.26 | 8.2 | 0.287 | 0.2977 | 0.2 |
| 108 | 5.32 | 8.2 | 0.327 | 0.2892 | 0.3 |
| 109 | 5.36 | 8.2 | 0.377 | 0.2812 | 0.3 |
| 110 | 5.39 | 8.2 | 0.415 | 0.2935 | 0.4 |
| 111 | 5.44 | 8.2 | 0.327 | 0.3048 | 0.2 |
| 112 | 5.48 | 8.2 | 0.542 | 0.3008 | 0.6 |
| 113 | 5.53 | 8.2 | 0.355 | 0.2908 | 0.3 |
| 114 | 5.57 | 8.2 | 0.382 | 0.3051 | 0.3 |
| 115 | 5.65 | 8.2 | 0.349 | 0.3302 | 0.2 |
| 116 | 5.71 | 8.2 | 0.338 | 0.3207 | 0.2 |
| 117 | 5.75 | 8.1 | 0.204 | 0.3181 | 0.1 |
| 118 | 5.81 | 8.1 | 0.366 | 0.3167 | 0.2 |
| 119 | 5.88 | 8.1 | 0.280 | 0.3034 | 0.2 |
| 120 | 5.93 | 8.1 | 0.252 | 0.3249 | 0.1 |
| 121 | 5.99 | 8.1 | 0.274 | 0.3309 | 0.1 |
| 122 | 6.04 | 8.1 | 0.235 | 0.3338 | 0.1 |
| 123 | 6.12 | 8.1 | 0.262 | 0.3363 | 0.1 |
| 124 | 6.16 | 8.1 | 0.249 | 0.3343 | 0.1 |
| 125 | 6.19 | 8.1 | 0.289 | 0.3441 | 0.1 |
| 126 | 6.24 | 8.0 | 0.232 | 0.3524 | 0.1 |
| 127 | 6.36 | 8.0 | 0.213 | 0.3898 | 0.1 |
| 128 | 6.45 | 8.0 | 0.164 | 0.4721 | 0.1 |
| 129 | 6.50 | 8.0 | 0.130 | 0.6436 | 0.0 |
| 130 | 6.58 | 8.0 | 0.135 | 0.8279 | 0.0 |
| 131 | 6.62 | 8.0 | 0.292 | 0.5590 | 0.1 |
| 132 | 6.69 | 7.9 | 0.350 | 0.5087 | 0.2 |
| 133 | 6.84 | 7.9 | 0.212 | 0.4780 | 0.1 |
| 134 | 6.88 | 7.9 | 0.142 | 0.4240 | 0.0 |
| 135 | 6.92 | 7.9 | 0.140 | 0.5286 | 0.0 |
| 136 | 6.96 | 7.9 | 0.174 | 0.4640 | 0.0 |
| 137 | 7.01 | 7.9 | 0.246 | 0.4355 | 0.1 |
| 138 | 7.05 | 7.9 | 0.272 | 0.5441 | 0.1 |
| 139 | 7.11 | 7.8 | 0.281 | 0.7779 | 0.1 |
| 140 | 7.17 | 7.8 | 0.185 | 0.8692 | 0.0 |
| 141 | 7.22 | 7.8 | 0.225 | 0.7532 | 0.1 |
| 142 | 7.27 | 7.8 | 0.204 | 0.4337 | 0.1 |
| 143 | 7.31 | 7.8 | 0.221 | 0.4490 | 0.1 |
| 144 | 7.34 | 7.8 | 0.226 | 0.3764 | 0.1 |
| 145 | 7.39 | 7.8 | 0.205 | 0.4305 | 0.1 |
| 146 | 7.42 | 7.8 | 0.189 | 0.3610 | 0.1 |
| 147 | 7.45 | 7.8 | 0.195 | 0.4727 | 0.1 |
| 148 | 7.49 | 7.8 | 0.219 | 0.4467 | 0.1 |
| 149 | 7.52 | 7.8 | 0.242 | 0.4340 | 0.1 |
| 150 | 7.57 | 7.7 | 0.293 | 0.3806 | 0.1 |
| 151 | 7.60 | 7.7 | 0.274 | 0.3243 | 0.1 |
| 152 | 7.62 | 7.7 | 0.220 | 0.3727 | 0.1 |
| 153 | 7.66 | 7.7 | 0.200 | 0.4099 | 0.1 |
| 154 | 7.70 | 7.7 | 0.248 | 0.4772 | 0.1 |
| 155 | 7.74 | 7.7 | 0.220 | 0.4586 | 0.1 |
| 156 | 7.79 | 7.7 | 0.317 | 0.4160 | 0.2 |
| 157 | 7.84 | 7.7 | 0.413 | 0.5165 | 0.2 |
| 158 | 7.90 | 7.7 | 0.422 | 0.3721 | 0.3 |
| 159 | 7.97 | 7.6 | 0.334 | 0.3647 | 0.2 |
| 160 | 8.01 | 7.6 | 0.298 | 0.3264 | 0.1 |
| 161 | 8.04 | 7.6 | 0.354 | 0.3133 | 0.2 |
| 162 | 8.08 | 7.6 | 0.386 | 0.3471 | 0.2 |
| 163 | 8.13 | 7.6 | 0.383 | 0.2853 | 0.3 |
| 164 | 8.22 | 7.6 | 0.359 | 0.3268 | 0.2 |
| 165 | 8.35 | 7.5 | 0.262 | 0.3945 | 0.1 |
| 166 | 8.43 | 7.5 | 0.230 | 0.3703 | 0.1 |
| 167 | 8.49 | 7.5 | 0.262 | 0.3560 | 0.1 |
| 168 | 8.54 | 7.5 | 0.203 | 0.3681 | 0.1 |
| 169 | 8.58 | 7.5 | 0.218 | 0.3216 | 0.1 |
| 170 | 8.62 | 7.5 | 0.216 | 0.3130 | 0.1 |
| 171 | 8.67 | 7.5 | 0.219 | 0.3034 | 0.1 |
| 172 | 8.74 | 7.4 | 0.315 | 0.2776 | 0.2 |
| 173 | 8.79 | 7.4 | 0.297 | 0.2994 | 0.1 |
| 174 | 8.85 | 7.4 | 0.472 | 0.3099 | 0.6 |
| 175 | 8.90 | 7.4 | 0.395 | 0.3015 | 0.4 |
| 176 | 8.98 | 7.4 | 0.342 | 0.2918 | 0.2 |
| 177 | 9.09 | 7.3 | 0.446 | 0.3511 | 0.3 |
| 178 | 9.20 | 7.3 | 0.339 | 0.3535 | 0.2 |
| 179 | 9.64 | 7.2 | 0.168 | 2.2363 | 0.0 |
| 180 | 9.69 | 7.2 | 0.176 | 0.8767 | 0.0 |

The heat capacity comes to 1.48 MJ/(m³ K), and the last column to 0.262 W/(m K). The mean mode moves at 0.38 km/s and has a width of 0.28 THz, against a mean spacing between branches of 9.84/180 = 0.055 THz. Weighted by the particle conductivity, the median speed is 1.32 km/s, the median lifetime 2.9 ps and the median mean free path 3.6 nm.

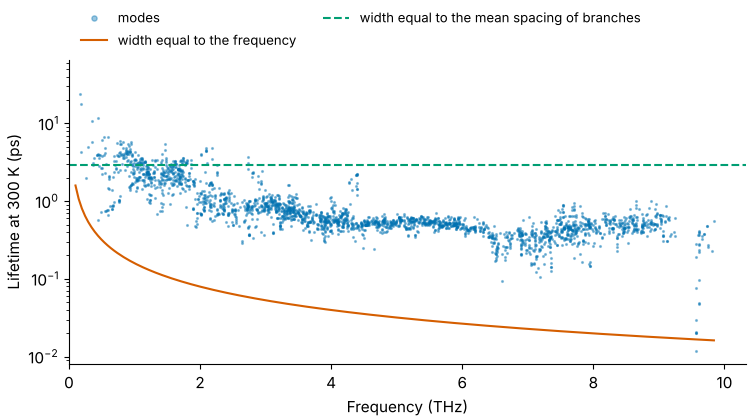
The lifetimes at 300 K of 2,500 modes of ordering F2-176, picked at random from the mesh's distinct wave vectors. Modes below the dashed line overlap their neighbours, as do some above it where branches crowd. Below the solid line a mode would hardly oscillate, and 1 of those drawn lies there.

#### The conductivity

Conductivities are in W/(m K). x, y and z are the Cartesian axes in which the conventional cell's unit vectors are a = (−1.000, −0.003, −0.004), b = (0.000, 0.335, −0.942), c = (0.000, −1.000, −0.003).

| T (K) | xx | yy | zz | yz | xz | xy | Mean as particles | Mean between branches | Mean in total | Width ÷ frequency, capped at 100%, mean by heat capacity |
| --- | --- | --- | --- | --- | --- | --- | --- | --- | --- | --- |
| 50 | 4.134 | 0.567 | 0.324 | −0.137 | 0.003 | −0.005 | 1.589 | 0.087 | 1.675 | 1.0% |
| 100 | 2.282 | 0.398 | 0.242 | −0.131 | 0.003 | −0.001 | 0.791 | 0.183 | 0.974 | 2.0% |
| 150 | 1.655 | 0.367 | 0.233 | −0.134 | 0.002 | 0.000 | 0.524 | 0.228 | 0.752 | 3.1% |
| 200 | 1.339 | 0.354 | 0.233 | −0.133 | 0.002 | 0.000 | 0.393 | 0.249 | 0.642 | 4.1% |
| 300 | 1.016 | 0.341 | 0.235 | −0.128 | 0.002 | 0.000 | 0.262 | 0.269 | 0.531 | 6.1% |
| 400 | 0.849 | 0.335 | 0.239 | −0.123 | 0.002 | 0.000 | 0.197 | 0.277 | 0.474 | 8.1% |
| 500 | 0.747 | 0.332 | 0.243 | −0.118 | 0.002 | 0.000 | 0.158 | 0.283 | 0.440 | 10.2% |
| 600 | 0.677 | 0.330 | 0.247 | −0.114 | 0.002 | 0.000 | 0.132 | 0.286 | 0.418 | 12.2% |
| 750 | 0.606 | 0.330 | 0.253 | −0.108 | 0.002 | 0.000 | 0.105 | 0.291 | 0.396 | 15.2% |
| 900 | 0.558 | 0.330 | 0.259 | −0.103 | 0.003 | 0.000 | 0.088 | 0.295 | 0.382 | 18.2% |

At 300 K the principal values are 0.149, 0.427 and 1.02, and the terms between branches give 51% of the mean. From 300 to 600 K the mean goes as T to the power −0.34, where particles with a classical heat capacity would give −1. The value at 50 K hangs on few modes, and is the least sure.

With the heat capacity C, the mean conductivity gives the diffusivity κ/C, which sets how fast a change of temperature spreads, and the effusivity √(κC), which sets how much heat a surface takes up.

| T (K) | κ (W/(m K)) | C (MJ/(m³ K)) | Diffusivity (mm²/s) | Effusivity (W √s/(m² K)) |
| --- | --- | --- | --- | --- |
| 100 | 0.974 | 1.04 | 0.939 | 1000 |
| 300 | 0.531 | 1.48 | 0.358 | 890 |
| 600 | 0.418 | 1.55 | 0.270 | 800 |

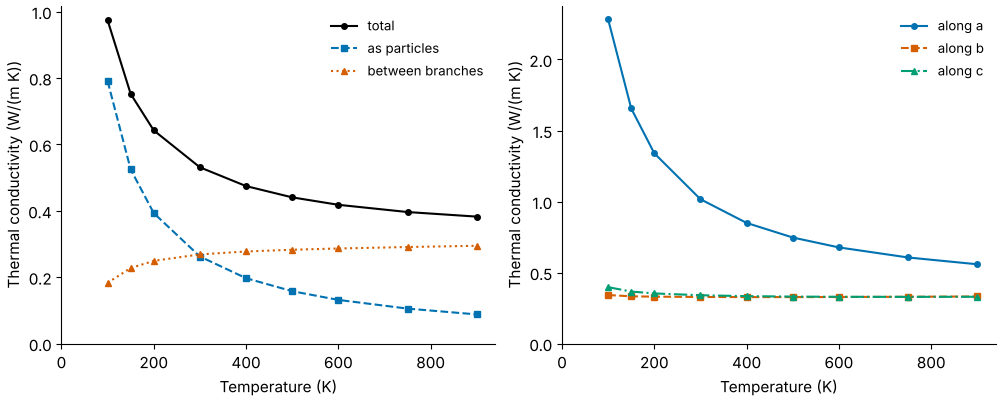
The lattice's thermal conductivity of ordering F2-176, from the first run (on a mesh, with Lorentzian lines), as the mean over directions with its two parts (left), and in total along the conventional cell's axes (right).

#### Which phonons carry it

| Frequency (THz) | Particle conductivity at 300 K (mW/(m K)) |
| --- | --- |
| 0.00 to 0.49 | 48.8 |
| 0.49 to 0.98 | 59.8 |
| 0.98 to 1.48 | 30.6 |
| 1.48 to 1.97 | 53.7 |
| 1.97 to 2.46 | 30.3 |
| 2.46 to 2.95 | 15.6 |
| 2.95 to 3.44 | 4.1 |
| 3.44 to 3.94 | 3.5 |
| 3.94 to 4.43 | 3.1 |
| 4.43 to 4.92 | 1.0 |
| 4.92 to 5.41 | 2.2 |
| 5.41 to 5.90 | 2.0 |
| 5.90 to 6.40 | 0.8 |
| 6.40 to 6.89 | 0.6 |
| 6.89 to 7.38 | 0.7 |
| 7.38 to 7.87 | 1.1 |
| 7.87 to 8.36 | 1.7 |
| 8.36 to 8.86 | 1.2 |
| 8.86 to 9.35 | 1.3 |
| 9.35 to 9.84 | 0.1 |

| Mean free path up to (nm) | Share of the particle conductivity |
| --- | --- |
| 0.12 | 0.7% |
| 0.24 | 3.3% |
| 0.48 | 7.2% |
| 0.96 | 13.8% |
| 1.9 | 28.1% |
| 3.9 | 53.5% |
| 7.7 | 77.8% |
| 15 | 86.9% |
| 31 | 96.1% |

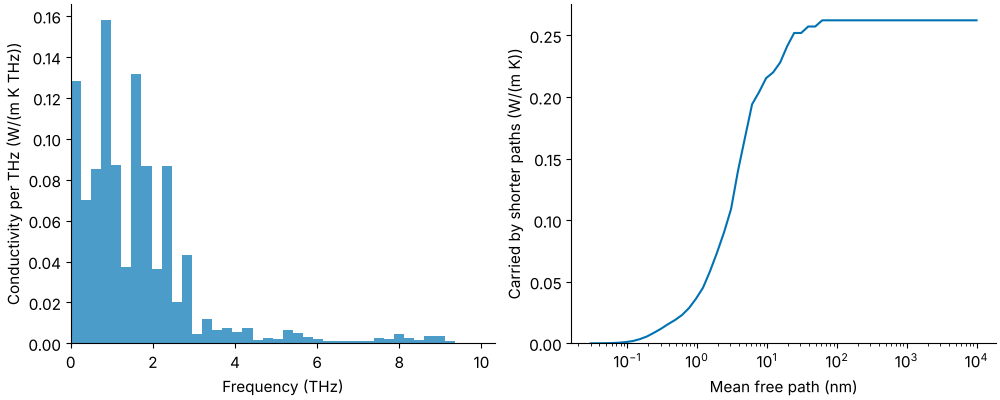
Which phonons of ordering F2-176 carry the particle part of the conductivity at 300 K, by frequency (left) and accumulated over mean free path (right). Half of it comes from under 1.3 THz, and half from paths shorter than 3.6 nm.

Walls a distance L apart add a rate of about v/L to each mode. This is the mean conductivity with them, taking the terms between branches as unchanged, beside that of an isotopically pure crystal.

| T (K) | Large crystal | L = 10 nm | L = 30 nm | L = 100 nm | L = 1,000 nm | No isotopes |
| --- | --- | --- | --- | --- | --- | --- |
| 100 | 0.974 | 0.545 | 0.713 | 0.852 | 0.957 | 0.991 |
| 300 | 0.531 | 0.452 | 0.492 | 0.516 | 0.529 | 0.534 |
| 600 | 0.418 | 0.392 | 0.407 | 0.414 | 0.418 | 0.419 |

#### Convergence

At 300 K, as means over directions in W/(m K):

| Run | Wave vectors | Range of the constants (Å) | As particles | Between branches | Total |
| --- | --- | --- | --- | --- | --- |
| Main | 108 | 6.22 | 0.262 | 0.269 | 0.531 |
| Coarser mesh | 32 | 6.22 | 0.214 | 0.275 | 0.489 |
| Coarser mesh and shorter range | 32 | 5.11 | 0.223 | 0.276 | 0.499 |

The runs' differences give an error bar on the mean at 300 K. Where the finer mesh gives more, what a mesh misses is taken to go as its spacing.

| Source | Arithmetic | Change (W/(m K)) |
| --- | --- | --- |
| Mesh, carried on to an endless one | (0.531 − 0.489)/(∛(108/32) − 1) | 0.084 |
| Range of the constants | 0.499 − 0.489 | 0.010 |

The root of the sum of their squares is 0.085 W/(m K).

A finite mesh misses the longest sound waves, and relaxation times treat collisions that keep the crystal momentum as if they resisted the flow. Both tend to make the value too low, and leaving out four-phonon scattering and defects makes it too high.

### Ordering F2-32

The structure (60 atoms in the primitive cell) is at rest in the potential, and its harmonic constants come from a supercell of 300 atoms.

#### How anharmonic it is

Six supercells were drawn at each temperature from the harmonic phonons' own distribution of displacements, with zero-point motion and without modes under 0.3 THz. The measure is the rms of the force that the harmonic constants miss, over the rms of the whole force. Perturbation theory is taken here to be rough where that passes 0.4.

| T (K) | All atoms | Cl | Bi | Dy | Zn |
| --- | --- | --- | --- | --- | --- |
| 100 | 0.201 | 0.193 | 0.221 | 0.176 | 0.237 |
| 300 | 0.333 | 0.331 | 0.358 | 0.279 | 0.358 |
| 600 | 0.439 | 0.431 | 0.460 | 0.451 | 0.418 |

#### Third-order force constants

Each atom of the primitive cell was moved by ±0.03 Å along each axis, together with each atom within 6.30 Å of it, in a supercell of 240 atoms. That took 86,040 supercells. From the force F on a third atom, Φ = −[F(+,+) − F(+,−) − F(−,+) + F(−,−)]/(4h²), where h is the step. The constants were kept for the 46,158 ordered sets of three atoms, the first in the primitive cell, that all lie within that range of one another. They should not depend on the order of the three, and averaging over the orders changed them by 0.78%. They should also sum to zero over any one atom, since moving the whole crystal costs nothing. The cut-off breaks that rule slightly, and restoring it changed them by 1.43%.

#### Widths

A mode decays into two others, or merges with one, at a rate given by the golden rule, and its width is that rate over 2π. The sum runs over a mesh of 108 wave vectors, of which 55 are distinct, with tetrahedra for the conservation of energy. Natural isotopes add a width that doesn't depend on temperature. Widths here are full widths in THz, and a lifetime is τ = 1/(2π × width). These are the optical modes at Γ. The rule fails for a mode that is wider than its frequency, and overstates the isotopes' width in a flat branch. No separate long-range electric term is added to the phonons, so the splitting of longitudinal from transverse optical modes is missing at Γ and rough near it.

| Mode | THz | Width at 100 K | 300 K | 600 K | From isotopes | Lifetime at 300 K (ps) |
| --- | --- | --- | --- | --- | --- | --- |
| 4 | 0.31 | 0.0115 | 0.0358 | 0.0720 | 0.0000 | 4.44 |
| 5 | 0.52 | 0.0180 | 0.0561 | 0.1126 | 0.0000 | 2.84 |
| 6 | 0.53 | 0.0056 | 0.0181 | 0.0365 | 0.0000 | 8.81 |
| 7 | 0.54 | 0.0187 | 0.0574 | 0.1152 | 0.0000 | 2.77 |
| 8 | 0.63 | 0.0053 | 0.0177 | 0.0359 | 0.0000 | 8.98 |
| 9 | 0.66 | 0.0128 | 0.0401 | 0.0806 | 0.0000 | 3.97 |
| 10 | 0.69 | 0.0065 | 0.0213 | 0.0431 | 0.0000 | 7.46 |
| 11 | 0.71 | 0.0072 | 0.0237 | 0.0480 | 0.0000 | 6.71 |
| 12 | 0.75 | 0.0074 | 0.0247 | 0.0500 | 0.0000 | 6.44 |
| 13 | 0.77 | 0.0089 | 0.0298 | 0.0603 | 0.0000 | 5.34 |
| 14 | 0.79 | 0.0095 | 0.0314 | 0.0636 | 0.0000 | 5.07 |
| 15 | 0.80 | 0.0141 | 0.0453 | 0.0914 | 0.0000 | 3.51 |
| 16 | 0.85 | 0.0096 | 0.0333 | 0.0676 | 0.0000 | 4.78 |
| 17 | 0.89 | 0.0091 | 0.0300 | 0.0607 | 0.0000 | 5.30 |
| 18 | 0.90 | 0.0083 | 0.0273 | 0.0551 | 0.0000 | 5.83 |
| 19 | 0.94 | 0.0091 | 0.0295 | 0.0596 | 0.0000 | 5.39 |
| 20 | 0.98 | 0.0119 | 0.0424 | 0.0864 | 0.0000 | 3.75 |
| 21 | 1.07 | 0.0184 | 0.0596 | 0.1202 | 0.0000 | 2.67 |
| 22 | 1.11 | 0.0133 | 0.0440 | 0.0889 | 0.0000 | 3.62 |
| 23 | 1.14 | 0.0169 | 0.0565 | 0.1146 | 0.0000 | 2.81 |
| 24 | 1.21 | 0.0164 | 0.0539 | 0.1090 | 0.0001 | 2.95 |
| 25 | 1.23 | 0.0210 | 0.0677 | 0.1365 | 0.0001 | 2.35 |
| 26 | 1.25 | 0.0221 | 0.0703 | 0.1416 | 0.0002 | 2.26 |
| 27 | 1.28 | 0.0189 | 0.0616 | 0.1245 | 0.0001 | 2.58 |
| 28 | 1.30 | 0.0165 | 0.0568 | 0.1155 | 0.0002 | 2.79 |
| 29 | 1.33 | 0.0223 | 0.0736 | 0.1491 | 0.0003 | 2.15 |
| 30 | 1.35 | 0.0145 | 0.0488 | 0.0990 | 0.0005 | 3.23 |
| 31 | 1.37 | 0.0304 | 0.0954 | 0.1917 | 0.0001 | 1.67 |
| 32 | 1.39 | 0.0319 | 0.1025 | 0.2070 | 0.0009 | 1.54 |
| 33 | 1.47 | 0.0178 | 0.0604 | 0.1228 | 0.0001 | 2.63 |
| 34 | 1.48 | 0.0615 | 0.1906 | 0.3827 | 0.0001 | 0.835 |
| 35 | 1.51 | 0.0227 | 0.0750 | 0.1518 | 0.0002 | 2.12 |
| 36 | 1.52 | 0.0273 | 0.0896 | 0.1813 | 0.0003 | 1.77 |
| 37 | 1.55 | 0.0796 | 0.2456 | 0.4930 | 0.0001 | 0.648 |
| 38 | 1.60 | 0.0390 | 0.1233 | 0.2481 | 0.0001 | 1.29 |
| 39 | 1.61 | 0.0219 | 0.0742 | 0.1506 | 0.0001 | 2.14 |
| 40 | 1.71 | 0.0166 | 0.0561 | 0.1137 | 0.0013 | 2.77 |
| 41 | 1.72 | 0.0148 | 0.0506 | 0.1027 | 0.0023 | 3.01 |
| 42 | 1.73 | 0.0188 | 0.0657 | 0.1336 | 0.0003 | 2.41 |
| 43 | 1.85 | 0.0212 | 0.0774 | 0.1583 | 0.0001 | 2.05 |
| 44 | 2.12 | 0.0506 | 0.1656 | 0.3345 | 0.0001 | 0.960 |
| 45 | 2.14 | 0.0491 | 0.1590 | 0.3208 | 0.0003 | 0.999 |
| 46 | 2.23 | 0.0590 | 0.1891 | 0.3811 | 0.0026 | 0.830 |
| 47 | 2.28 | 0.0397 | 0.1278 | 0.2577 | 0.0052 | 1.20 |
| 48 | 2.45 | 0.0873 | 0.2902 | 0.5870 | 0.0005 | 0.548 |
| 49 | 2.61 | 0.0881 | 0.2870 | 0.5793 | 0.0004 | 0.554 |
| 50 | 2.63 | 0.1065 | 0.3387 | 0.6818 | 0.0021 | 0.467 |
| 51 | 2.74 | 0.0056 | 0.0178 | 0.0358 | 0.0004 | 8.76 |
| 52 | 2.76 | 0.0048 | 0.0152 | 0.0306 | 0.0026 | 8.95 |
| 53 | 2.85 | 0.0532 | 0.1785 | 0.3622 | 0.0011 | 0.886 |
| 54 | 2.90 | 0.0633 | 0.2112 | 0.4276 | 0.0014 | 0.748 |
| 55 | 2.93 | 0.0768 | 0.2399 | 0.4823 | 0.0044 | 0.651 |
| 56 | 2.97 | 0.0653 | 0.2175 | 0.4403 | 0.0018 | 0.726 |
| 57 | 3.00 | 0.0494 | 0.1594 | 0.3217 | 0.0120 | 0.928 |
| 58 | 3.05 | 0.0529 | 0.1757 | 0.3556 | 0.0164 | 0.828 |
| 59 | 3.11 | 0.0528 | 0.1749 | 0.3540 | 0.0104 | 0.859 |
| 60 | 3.14 | 0.0516 | 0.1681 | 0.3396 | 0.0066 | 0.911 |
| 61 | 3.19 | 0.0691 | 0.2279 | 0.4609 | 0.0035 | 0.688 |
| 62 | 3.21 | 0.0643 | 0.2191 | 0.4450 | 0.0013 | 0.722 |
| 63 | 3.25 | 0.0694 | 0.2116 | 0.4241 | 0.0037 | 0.739 |
| 64 | 3.27 | 0.0742 | 0.2258 | 0.4527 | 0.0076 | 0.682 |
| 65 | 3.31 | 0.0447 | 0.1462 | 0.2954 | 0.0106 | 1.02 |
| 66 | 3.33 | 0.0506 | 0.1552 | 0.3115 | 0.0056 | 0.990 |
| 67 | 3.36 | 0.0561 | 0.1812 | 0.3658 | 0.0060 | 0.850 |
| 68 | 3.38 | 0.0467 | 0.1492 | 0.3008 | 0.0063 | 1.02 |
| 69 | 3.40 | 0.0528 | 0.1770 | 0.3588 | 0.0025 | 0.887 |
| 70 | 3.45 | 0.0632 | 0.2014 | 0.4059 | 0.0059 | 0.768 |
| 71 | 3.48 | 0.0586 | 0.1890 | 0.3815 | 0.0051 | 0.820 |
| 72 | 3.50 | 0.0513 | 0.1719 | 0.3482 | 0.0057 | 0.897 |
| 73 | 3.51 | 0.0595 | 0.1938 | 0.3917 | 0.0031 | 0.808 |
| 74 | 3.54 | 0.0699 | 0.2236 | 0.4507 | 0.0047 | 0.697 |
| 75 | 3.55 | 0.0520 | 0.1762 | 0.3576 | 0.0045 | 0.881 |
| 76 | 3.66 | 0.0780 | 0.2438 | 0.4903 | 0.0033 | 0.644 |
| 77 | 3.68 | 0.0572 | 0.1911 | 0.3871 | 0.0088 | 0.796 |
| 78 | 3.70 | 0.0735 | 0.2335 | 0.4705 | 0.0030 | 0.673 |
| 79 | 3.75 | 0.0715 | 0.2299 | 0.4639 | 0.0042 | 0.680 |
| 80 | 3.79 | 0.0769 | 0.2443 | 0.4922 | 0.0053 | 0.638 |
| 81 | 3.82 | 0.0768 | 0.2493 | 0.5036 | 0.0072 | 0.620 |
| 82 | 3.89 | 0.0833 | 0.2619 | 0.5271 | 0.0042 | 0.598 |
| 83 | 3.91 | 0.1562 | 0.4810 | 0.9658 | 0.0039 | 0.328 |
| 84 | 3.99 | 0.0897 | 0.2771 | 0.5566 | 0.0107 | 0.553 |
| 85 | 4.01 | 0.0898 | 0.2877 | 0.5804 | 0.0083 | 0.538 |
| 86 | 4.09 | 0.0738 | 0.2435 | 0.4927 | 0.0049 | 0.641 |
| 87 | 4.11 | 0.0965 | 0.3015 | 0.6065 | 0.0044 | 0.520 |
| 88 | 4.19 | 0.1244 | 0.3772 | 0.7562 | 0.0037 | 0.418 |
| 89 | 4.21 | 0.0856 | 0.2609 | 0.5235 | 0.0070 | 0.594 |
| 90 | 4.27 | 0.0757 | 0.2532 | 0.5131 | 0.0047 | 0.617 |
| 91 | 4.34 | 0.0908 | 0.2810 | 0.5645 | 0.0093 | 0.548 |
| 92 | 4.36 | 0.0779 | 0.2468 | 0.4972 | 0.0021 | 0.640 |
| 93 | 4.39 | 0.0863 | 0.2646 | 0.5312 | 0.0067 | 0.587 |
| 94 | 4.44 | 0.1022 | 0.3135 | 0.6295 | 0.0126 | 0.488 |
| 95 | 4.44 | 0.0738 | 0.2278 | 0.4574 | 0.0044 | 0.685 |
| 96 | 4.51 | 0.0837 | 0.2565 | 0.5150 | 0.0068 | 0.604 |
| 97 | 4.53 | 0.0772 | 0.2506 | 0.5062 | 0.0054 | 0.622 |
| 98 | 4.65 | 0.0838 | 0.2616 | 0.5263 | 0.0132 | 0.579 |
| 99 | 4.69 | 0.1050 | 0.3224 | 0.6473 | 0.0096 | 0.479 |
| 100 | 4.76 | 0.1416 | 0.4264 | 0.8543 | 0.0041 | 0.370 |
| 101 | 4.83 | 0.1326 | 0.3962 | 0.7930 | 0.0031 | 0.399 |
| 102 | 4.89 | 0.1058 | 0.3166 | 0.6337 | 0.0174 | 0.476 |
| 103 | 4.93 | 0.0667 | 0.2032 | 0.4076 | 0.0136 | 0.734 |
| 104 | 4.97 | 0.0729 | 0.2273 | 0.4570 | 0.0078 | 0.677 |
| 105 | 5.00 | 0.0667 | 0.2102 | 0.4232 | 0.0178 | 0.698 |
| 106 | 5.06 | 0.0738 | 0.2312 | 0.4652 | 0.0034 | 0.678 |
| 107 | 5.07 | 0.0942 | 0.2839 | 0.5688 | 0.0060 | 0.549 |
| 108 | 5.11 | 0.0889 | 0.2703 | 0.5423 | 0.0134 | 0.561 |
| 109 | 5.13 | 0.1227 | 0.3698 | 0.7411 | 0.0063 | 0.423 |
| 110 | 5.14 | 0.0951 | 0.2820 | 0.5640 | 0.0153 | 0.535 |
| 111 | 5.21 | 0.1075 | 0.3192 | 0.6386 | 0.0073 | 0.487 |
| 112 | 5.25 | 0.0721 | 0.2208 | 0.4431 | 0.0070 | 0.699 |
| 113 | 5.35 | 0.0829 | 0.2590 | 0.5207 | 0.0292 | 0.552 |
| 114 | 5.40 | 0.0665 | 0.1926 | 0.3843 | 0.0244 | 0.734 |
| 115 | 5.41 | 0.0798 | 0.2425 | 0.4864 | 0.0113 | 0.627 |
| 116 | 5.46 | 0.1000 | 0.3021 | 0.6055 | 0.0059 | 0.517 |
| 117 | 5.60 | 0.1343 | 0.3910 | 0.7804 | 0.0067 | 0.400 |
| 118 | 5.82 | 0.1048 | 0.3058 | 0.6104 | 0.0169 | 0.493 |
| 119 | 5.84 | 0.0918 | 0.2690 | 0.5372 | 0.0010 | 0.589 |
| 120 | 6.04 | 0.0735 | 0.2167 | 0.4330 | 0.0162 | 0.683 |
| 121 | 6.09 | 0.0783 | 0.2326 | 0.4653 | 0.0263 | 0.615 |
| 122 | 6.15 | 0.0632 | 0.1903 | 0.3812 | 0.2115 | 0.396 |
| 123 | 6.17 | 0.0829 | 0.2395 | 0.4776 | 0.0239 | 0.604 |
| 124 | 6.20 | 0.0866 | 0.2461 | 0.4900 | 0.0237 | 0.590 |
| 125 | 6.34 | 0.1553 | 0.4444 | 0.8850 | 0.0183 | 0.344 |
| 126 | 6.35 | 0.0874 | 0.2544 | 0.5077 | 0.0152 | 0.590 |
| 127 | 6.41 | 0.1004 | 0.2884 | 0.5747 | 0.0183 | 0.519 |
| 128 | 6.42 | 0.1116 | 0.3228 | 0.6436 | 0.0257 | 0.457 |
| 129 | 6.45 | 0.1213 | 0.3496 | 0.6969 | 0.0189 | 0.432 |
| 130 | 6.50 | 0.1342 | 0.3824 | 0.7611 | 0.0164 | 0.399 |
| 131 | 6.53 | 0.1732 | 0.4924 | 0.9799 | 0.0066 | 0.319 |
| 132 | 6.67 | 0.1698 | 0.4690 | 0.9303 | 0.0180 | 0.327 |
| 133 | 6.90 | 0.0704 | 0.2201 | 0.4435 | 0.2635 | 0.329 |
| 134 | 6.95 | 0.0647 | 0.2300 | 0.4700 | 0.0116 | 0.659 |
| 135 | 7.01 | 0.0704 | 0.2268 | 0.4585 | 0.0614 | 0.552 |
| 136 | 7.03 | 0.1356 | 0.3901 | 0.7774 | 0.1215 | 0.311 |
| 137 | 7.05 | 0.0829 | 0.2386 | 0.4759 | 0.1738 | 0.386 |
| 138 | 7.21 | 0.1018 | 0.2878 | 0.5726 | 0.0167 | 0.523 |
| 139 | 7.26 | 0.1377 | 0.4093 | 0.8189 | 0.0665 | 0.334 |
| 140 | 7.29 | 0.5511 | 1.5352 | 3.0461 | 0.0267 | 0.102 |
| 141 | 7.39 | 0.1390 | 0.3757 | 0.7433 | 0.0122 | 0.410 |
| 142 | 7.44 | 0.1110 | 0.3012 | 0.5962 | 0.0470 | 0.457 |
| 143 | 7.50 | 0.1176 | 0.3281 | 0.6516 | 0.0244 | 0.451 |
| 144 | 7.53 | 0.0826 | 0.2207 | 0.4361 | 0.0565 | 0.574 |
| 145 | 7.55 | 0.0696 | 0.1907 | 0.3779 | 0.0424 | 0.683 |
| 146 | 7.56 | 0.0901 | 0.2417 | 0.4778 | 0.0279 | 0.590 |
| 147 | 7.60 | 0.0858 | 0.2329 | 0.4610 | 0.0269 | 0.613 |
| 148 | 7.63 | 0.0221 | 0.0673 | 0.1350 | 0.1166 | 0.866 |
| 149 | 7.66 | 0.0684 | 0.1870 | 0.3704 | 0.0265 | 0.746 |
| 150 | 7.73 | 0.1119 | 0.2989 | 0.5905 | 0.0152 | 0.507 |
| 151 | 7.74 | 0.0284 | 0.0874 | 0.1756 | 0.2917 | 0.420 |
| 152 | 7.83 | 0.1469 | 0.3994 | 0.7909 | 0.0180 | 0.381 |
| 153 | 7.87 | 0.2647 | 0.7351 | 1.4582 | 0.0391 | 0.206 |
| 154 | 7.89 | 0.0463 | 0.1433 | 0.2879 | 0.0039 | 1.08 |
| 155 | 7.96 | 0.0493 | 0.1543 | 0.3104 | 0.0041 | 1.01 |
| 156 | 7.99 | 0.2951 | 0.8032 | 1.5894 | 0.0094 | 0.196 |
| 157 | 8.08 | 0.1810 | 0.5028 | 0.9975 | 0.0125 | 0.309 |
| 158 | 8.15 | 0.1729 | 0.4892 | 0.9727 | 0.0071 | 0.321 |
| 159 | 8.23 | 0.1247 | 0.3245 | 0.6389 | 0.0154 | 0.468 |
| 160 | 8.26 | 0.1799 | 0.4516 | 0.8853 | 0.0495 | 0.318 |
| 161 | 8.32 | 0.1248 | 0.3476 | 0.6898 | 0.0139 | 0.440 |
| 162 | 8.36 | 0.0849 | 0.2253 | 0.4445 | 0.0174 | 0.656 |
| 163 | 8.39 | 0.1052 | 0.2761 | 0.5440 | 0.0390 | 0.505 |
| 164 | 8.42 | 0.1375 | 0.3460 | 0.6785 | 0.0496 | 0.402 |
| 165 | 8.45 | 0.1111 | 0.2834 | 0.5567 | 0.0698 | 0.451 |
| 166 | 8.49 | 0.0952 | 0.2478 | 0.4877 | 0.0231 | 0.588 |
| 167 | 8.52 | 0.1193 | 0.2939 | 0.5747 | 0.0790 | 0.427 |
| 168 | 8.59 | 0.0980 | 0.2577 | 0.5079 | 0.0626 | 0.497 |
| 169 | 8.61 | 0.1042 | 0.2756 | 0.5434 | 0.0410 | 0.503 |
| 170 | 8.63 | 0.0742 | 0.1963 | 0.3870 | 0.0593 | 0.623 |
| 171 | 8.66 | 0.0790 | 0.2089 | 0.4118 | 0.0424 | 0.634 |
| 172 | 8.72 | 0.1537 | 0.4138 | 0.8175 | 0.0338 | 0.356 |
| 173 | 8.79 | 0.0869 | 0.2325 | 0.4589 | 0.0160 | 0.641 |
| 174 | 8.80 | 0.1628 | 0.4424 | 0.8748 | 0.0147 | 0.348 |
| 175 | 8.88 | 0.0598 | 0.1576 | 0.3106 | 0.0199 | 0.897 |
| 176 | 8.91 | 0.0652 | 0.1709 | 0.3365 | 0.0394 | 0.757 |
| 177 | 9.19 | 0.2049 | 0.5201 | 1.0199 | 0.0068 | 0.302 |
| 178 | 9.25 | 0.1880 | 0.4744 | 0.9296 | 0.0293 | 0.316 |
| 179 | 9.76 | 0.1573 | 0.3733 | 0.7258 | 0.1066 | 0.332 |
| 180 | 9.82 | 0.1889 | 0.4467 | 0.8680 | 0.0325 | 0.332 |

Over the whole mesh at 300 K, with the branches numbered by frequency and the means weighted by heat capacity:

| Branch | Mean THz | Heat capacity (kJ/(m³ K)) | Mean speed (km/s) | Mean width (THz) | Particle conductivity (mW/(m K)) |
| --- | --- | --- | --- | --- | --- |
| 1 | 0.60 | 7.7 | 0.954 | 0.0860 | 41.3 |
| 2 | 0.66 | 8.3 | 0.774 | 0.0751 | 40.7 |
| 3 | 0.71 | 8.6 | 0.634 | 0.0622 | 21.1 |
| 4 | 0.75 | 8.7 | 0.577 | 0.0488 | 7.5 |
| 5 | 0.81 | 8.7 | 0.542 | 0.0410 | 6.6 |
| 6 | 0.85 | 8.7 | 0.530 | 0.0437 | 5.9 |
| 7 | 0.88 | 8.7 | 0.534 | 0.0419 | 5.2 |
| 8 | 0.93 | 8.7 | 0.482 | 0.0436 | 4.6 |
| 9 | 0.97 | 8.7 | 0.522 | 0.0470 | 5.7 |
| 10 | 1.01 | 8.7 | 0.459 | 0.0475 | 5.7 |
| 11 | 1.05 | 8.7 | 0.543 | 0.0459 | 6.3 |
| 12 | 1.09 | 8.7 | 0.530 | 0.0478 | 6.1 |
| 13 | 1.12 | 8.7 | 0.449 | 0.0543 | 6.0 |
| 14 | 1.15 | 8.7 | 0.487 | 0.0539 | 4.8 |
| 15 | 1.19 | 8.7 | 0.388 | 0.0658 | 2.6 |
| 16 | 1.22 | 8.7 | 0.467 | 0.0522 | 5.4 |
| 17 | 1.26 | 8.7 | 0.472 | 0.0553 | 4.2 |
| 18 | 1.33 | 8.7 | 0.528 | 0.0669 | 4.3 |
| 19 | 1.40 | 8.7 | 0.553 | 0.0638 | 4.1 |
| 20 | 1.44 | 8.7 | 0.653 | 0.0542 | 4.6 |
| 21 | 1.48 | 8.7 | 0.651 | 0.0583 | 5.5 |
| 22 | 1.51 | 8.7 | 0.524 | 0.0704 | 2.4 |
| 23 | 1.54 | 8.7 | 0.527 | 0.0719 | 2.7 |
| 24 | 1.58 | 8.7 | 0.578 | 0.0739 | 2.8 |
| 25 | 1.63 | 8.7 | 0.628 | 0.0734 | 4.4 |
| 26 | 1.66 | 8.7 | 0.616 | 0.0697 | 4.6 |
| 27 | 1.74 | 8.7 | 0.703 | 0.0692 | 4.8 |
| 28 | 1.77 | 8.7 | 0.628 | 0.0599 | 3.9 |
| 29 | 1.80 | 8.7 | 0.584 | 0.0788 | 3.4 |
| 30 | 1.83 | 8.7 | 0.692 | 0.0942 | 3.9 |
| 31 | 1.87 | 8.7 | 0.691 | 0.1451 | 2.9 |
| 32 | 1.91 | 8.7 | 0.600 | 0.1509 | 2.2 |
| 33 | 1.95 | 8.7 | 0.681 | 0.1380 | 2.6 |
| 34 | 2.00 | 8.7 | 0.803 | 0.1184 | 3.7 |
| 35 | 2.04 | 8.7 | 0.703 | 0.1226 | 2.7 |
| 36 | 2.08 | 8.7 | 0.492 | 0.1275 | 2.1 |
| 37 | 2.13 | 8.6 | 0.809 | 0.1287 | 4.7 |
| 38 | 2.17 | 8.6 | 0.967 | 0.1243 | 5.6 |
| 39 | 2.22 | 8.6 | 0.640 | 0.1372 | 2.2 |
| 40 | 2.26 | 8.6 | 0.654 | 0.1307 | 3.4 |
| 41 | 2.29 | 8.6 | 0.725 | 0.1533 | 3.0 |
| 42 | 2.34 | 8.6 | 0.821 | 0.1470 | 4.1 |
| 43 | 2.40 | 8.6 | 0.924 | 0.1442 | 4.6 |
| 44 | 2.47 | 8.6 | 0.934 | 0.1416 | 5.0 |
| 45 | 2.54 | 8.6 | 0.447 | 0.1769 | 0.9 |
| 46 | 2.58 | 8.6 | 0.378 | 0.1747 | 0.7 |
| 47 | 2.64 | 8.6 | 0.517 | 0.1997 | 1.0 |
| 48 | 2.72 | 8.6 | 0.738 | 0.1877 | 4.5 |
| 49 | 2.77 | 8.6 | 0.701 | 0.1931 | 4.0 |
| 50 | 2.81 | 8.6 | 0.576 | 0.2057 | 1.6 |
| 51 | 2.88 | 8.6 | 0.291 | 0.1784 | 0.3 |
| 52 | 2.93 | 8.6 | 0.247 | 0.1645 | 0.4 |
| 53 | 2.96 | 8.6 | 0.172 | 0.1858 | 0.1 |
| 54 | 3.00 | 8.6 | 0.299 | 0.1670 | 0.9 |
| 55 | 3.03 | 8.6 | 0.246 | 0.1693 | 0.3 |
| 56 | 3.06 | 8.6 | 0.207 | 0.1654 | 0.2 |
| 57 | 3.09 | 8.6 | 0.221 | 0.1543 | 0.3 |
| 58 | 3.12 | 8.6 | 0.243 | 0.1500 | 0.3 |
| 59 | 3.16 | 8.5 | 0.254 | 0.1681 | 0.3 |
| 60 | 3.21 | 8.5 | 0.171 | 0.1698 | 0.2 |
| 61 | 3.24 | 8.5 | 0.246 | 0.2040 | 0.2 |
| 62 | 3.28 | 8.5 | 0.132 | 0.2098 | 0.1 |
| 63 | 3.33 | 8.5 | 0.220 | 0.1831 | 0.2 |
| 64 | 3.35 | 8.5 | 0.271 | 0.1728 | 0.3 |
| 65 | 3.37 | 8.5 | 0.234 | 0.1789 | 0.3 |
| 66 | 3.40 | 8.5 | 0.267 | 0.1884 | 0.6 |
| 67 | 3.43 | 8.5 | 0.283 | 0.2005 | 0.6 |
| 68 | 3.47 | 8.5 | 0.223 | 0.1887 | 0.3 |
| 69 | 3.50 | 8.5 | 0.218 | 0.2012 | 0.2 |
| 70 | 3.53 | 8.5 | 0.278 | 0.2069 | 0.3 |
| 71 | 3.56 | 8.5 | 0.221 | 0.2009 | 0.2 |
| 72 | 3.59 | 8.5 | 0.169 | 0.2349 | 0.1 |
| 73 | 3.62 | 8.5 | 0.187 | 0.2198 | 0.2 |
| 74 | 3.66 | 8.5 | 0.265 | 0.2201 | 0.3 |
| 75 | 3.70 | 8.5 | 0.199 | 0.2306 | 0.1 |
| 76 | 3.76 | 8.5 | 0.217 | 0.2435 | 0.2 |
| 77 | 3.79 | 8.5 | 0.205 | 0.2384 | 0.2 |
| 78 | 3.82 | 8.5 | 0.281 | 0.2585 | 0.3 |
| 79 | 3.86 | 8.5 | 0.301 | 0.2435 | 0.2 |
| 80 | 3.89 | 8.5 | 0.240 | 0.2594 | 0.1 |
| 81 | 3.91 | 8.5 | 0.252 | 0.2664 | 0.2 |
| 82 | 3.95 | 8.4 | 0.504 | 0.2436 | 1.0 |
| 83 | 3.99 | 8.4 | 0.401 | 0.2414 | 0.9 |
| 84 | 4.03 | 8.4 | 0.374 | 0.2739 | 0.3 |
| 85 | 4.08 | 8.4 | 0.294 | 0.2678 | 0.3 |
| 86 | 4.11 | 8.4 | 0.212 | 0.2721 | 0.1 |
| 87 | 4.15 | 8.4 | 0.217 | 0.2820 | 0.1 |
| 88 | 4.19 | 8.4 | 0.177 | 0.2966 | 0.1 |
| 89 | 4.25 | 8.4 | 0.270 | 0.2625 | 0.2 |
| 90 | 4.28 | 8.4 | 0.183 | 0.2495 | 0.1 |
| 91 | 4.33 | 8.4 | 0.367 | 0.2179 | 0.4 |
| 92 | 4.37 | 8.4 | 0.313 | 0.2206 | 0.4 |
| 93 | 4.42 | 8.4 | 0.320 | 0.2593 | 0.3 |
| 94 | 4.51 | 8.4 | 0.232 | 0.2927 | 0.1 |
| 95 | 4.55 | 8.4 | 0.276 | 0.2969 | 0.2 |
| 96 | 4.59 | 8.4 | 0.207 | 0.2855 | 0.1 |
| 97 | 4.64 | 8.3 | 0.206 | 0.2763 | 0.1 |
| 98 | 4.70 | 8.3 | 0.224 | 0.2757 | 0.1 |
| 99 | 4.73 | 8.3 | 0.285 | 0.2693 | 0.2 |
| 100 | 4.78 | 8.3 | 0.223 | 0.2697 | 0.1 |
| 101 | 4.83 | 8.3 | 0.190 | 0.2845 | 0.1 |
| 102 | 4.88 | 8.3 | 0.197 | 0.2857 | 0.1 |
| 103 | 4.93 | 8.3 | 0.266 | 0.2727 | 0.1 |
| 104 | 4.98 | 8.3 | 0.238 | 0.2755 | 0.1 |
| 105 | 5.05 | 8.3 | 0.260 | 0.2615 | 0.2 |
| 106 | 5.10 | 8.3 | 0.231 | 0.2604 | 0.1 |
| 107 | 5.16 | 8.3 | 0.208 | 0.2631 | 0.1 |
| 108 | 5.21 | 8.2 | 0.346 | 0.2524 | 0.4 |
| 109 | 5.27 | 8.2 | 0.369 | 0.2695 | 0.3 |
| 110 | 5.35 | 8.2 | 0.413 | 0.2844 | 0.4 |
| 111 | 5.40 | 8.2 | 0.383 | 0.2918 | 0.3 |
| 112 | 5.46 | 8.2 | 0.416 | 0.2855 | 0.4 |
| 113 | 5.50 | 8.2 | 0.335 | 0.2905 | 0.3 |
| 114 | 5.54 | 8.2 | 0.324 | 0.2866 | 0.2 |
| 115 | 5.58 | 8.2 | 0.306 | 0.2770 | 0.2 |
| 116 | 5.64 | 8.2 | 0.300 | 0.2924 | 0.2 |
| 117 | 5.72 | 8.1 | 0.322 | 0.3056 | 0.2 |
| 118 | 5.79 | 8.1 | 0.311 | 0.3019 | 0.2 |
| 119 | 5.88 | 8.1 | 0.368 | 0.3095 | 0.3 |
| 120 | 5.96 | 8.1 | 0.384 | 0.3244 | 0.3 |
| 121 | 6.03 | 8.1 | 0.220 | 0.3056 | 0.1 |
| 122 | 6.06 | 8.1 | 0.235 | 0.3137 | 0.1 |
| 123 | 6.13 | 8.1 | 0.293 | 0.3374 | 0.1 |
| 124 | 6.19 | 8.1 | 0.334 | 0.3160 | 0.2 |
| 125 | 6.29 | 8.0 | 0.209 | 0.3390 | 0.1 |
| 126 | 6.36 | 8.0 | 0.122 | 0.3340 | 0.0 |
| 127 | 6.39 | 8.0 | 0.131 | 0.3606 | 0.0 |
| 128 | 6.44 | 8.0 | 0.099 | 0.4052 | 0.0 |
| 129 | 6.53 | 8.0 | 0.195 | 0.6456 | 0.1 |
| 130 | 6.60 | 8.0 | 0.263 | 0.3883 | 0.1 |
| 131 | 6.69 | 7.9 | 0.348 | 0.3469 | 0.2 |
| 132 | 6.77 | 7.9 | 0.301 | 0.3873 | 0.1 |
| 133 | 6.87 | 7.9 | 0.140 | 0.4233 | 0.0 |
| 134 | 6.90 | 7.9 | 0.079 | 0.3707 | 0.0 |
| 135 | 6.95 | 7.9 | 0.214 | 0.3656 | 0.1 |
| 136 | 7.03 | 7.9 | 0.288 | 0.3946 | 0.1 |
| 137 | 7.08 | 7.9 | 0.257 | 0.5088 | 0.1 |
| 138 | 7.15 | 7.8 | 0.222 | 0.5386 | 0.1 |
| 139 | 7.22 | 7.8 | 0.187 | 0.5899 | 0.0 |
| 140 | 7.27 | 7.8 | 0.203 | 0.6280 | 0.1 |
| 141 | 7.31 | 7.8 | 0.204 | 0.5003 | 0.1 |
| 142 | 7.34 | 7.8 | 0.201 | 0.3899 | 0.1 |
| 143 | 7.37 | 7.8 | 0.179 | 0.4219 | 0.1 |
| 144 | 7.41 | 7.8 | 0.178 | 0.3411 | 0.1 |
| 145 | 7.42 | 7.8 | 0.175 | 0.3539 | 0.1 |
| 146 | 7.47 | 7.8 | 0.226 | 0.3290 | 0.1 |
| 147 | 7.50 | 7.8 | 0.229 | 0.3182 | 0.1 |
| 148 | 7.53 | 7.7 | 0.215 | 0.3221 | 0.1 |
| 149 | 7.58 | 7.7 | 0.289 | 0.3047 | 0.1 |
| 150 | 7.61 | 7.7 | 0.302 | 0.3219 | 0.2 |
| 151 | 7.65 | 7.7 | 0.292 | 0.3116 | 0.2 |
| 152 | 7.70 | 7.7 | 0.260 | 0.3873 | 0.1 |
| 153 | 7.74 | 7.7 | 0.253 | 0.4866 | 0.1 |
| 154 | 7.79 | 7.7 | 0.293 | 0.4768 | 0.1 |
| 155 | 7.84 | 7.7 | 0.442 | 0.3855 | 0.3 |
| 156 | 7.89 | 7.7 | 0.322 | 0.3974 | 0.2 |
| 157 | 7.95 | 7.6 | 0.407 | 0.3734 | 0.3 |
| 158 | 8.01 | 7.6 | 0.342 | 0.3991 | 0.2 |
| 159 | 8.04 | 7.6 | 0.379 | 0.3608 | 0.2 |
| 160 | 8.08 | 7.6 | 0.352 | 0.3638 | 0.2 |
| 161 | 8.12 | 7.6 | 0.350 | 0.3336 | 0.2 |
| 162 | 8.19 | 7.6 | 0.389 | 0.2839 | 0.3 |
| 163 | 8.22 | 7.6 | 0.382 | 0.3353 | 0.4 |
| 164 | 8.32 | 7.6 | 0.297 | 0.3467 | 0.1 |
| 165 | 8.45 | 7.5 | 0.196 | 0.3494 | 0.1 |
| 166 | 8.48 | 7.5 | 0.186 | 0.3581 | 0.1 |
| 167 | 8.55 | 7.5 | 0.212 | 0.3601 | 0.1 |
| 168 | 8.59 | 7.5 | 0.221 | 0.3156 | 0.1 |
| 169 | 8.62 | 7.5 | 0.228 | 0.3315 | 0.1 |
| 170 | 8.67 | 7.5 | 0.210 | 0.3376 | 0.1 |
| 171 | 8.71 | 7.4 | 0.282 | 0.3472 | 0.2 |
| 172 | 8.77 | 7.4 | 0.362 | 0.3372 | 0.2 |
| 173 | 8.83 | 7.4 | 0.365 | 0.3915 | 0.2 |
| 174 | 8.87 | 7.4 | 0.388 | 0.3024 | 0.3 |
| 175 | 8.93 | 7.4 | 0.359 | 0.2893 | 0.4 |
| 176 | 9.00 | 7.4 | 0.392 | 0.2882 | 0.3 |
| 177 | 9.15 | 7.3 | 0.363 | 0.3365 | 0.2 |
| 178 | 9.19 | 7.3 | 0.352 | 0.3461 | 0.2 |
| 179 | 9.63 | 7.2 | 0.163 | 2.0617 | 0.0 |
| 180 | 9.66 | 7.2 | 0.178 | 1.1442 | 0.1 |

The heat capacity comes to 1.48 MJ/(m³ K), and the last column to 0.319 W/(m K). The mean mode moves at 0.37 km/s and has a width of 0.25 THz, against a mean spacing between branches of 9.81/180 = 0.055 THz. Weighted by the particle conductivity, the median speed is 1.39 km/s, the median lifetime 4.1 ps and the median mean free path 4.3 nm.

#### The conductivity

Conductivities are in W/(m K). x, y and z are the Cartesian axes in which the conventional cell's unit vectors are a = (1.000, 0.000, 0.000), b = (−0.003, 1.000, 0.002), c = (−0.002, −0.330, 0.944).

| T (K) | xx | yy | zz | yz | xz | xy | Mean as particles | Mean between branches | Mean in total | Width ÷ frequency, capped at 100%, mean by heat capacity |
| --- | --- | --- | --- | --- | --- | --- | --- | --- | --- | --- |
| 50 | 5.164 | 0.660 | 0.732 | −0.328 | 0.079 | 0.017 | 2.104 | 0.081 | 2.185 | 0.8% |
| 100 | 2.662 | 0.428 | 0.402 | −0.213 | 0.025 | 0.011 | 0.984 | 0.179 | 1.164 | 1.7% |
| 150 | 1.889 | 0.385 | 0.332 | −0.190 | 0.013 | 0.008 | 0.644 | 0.225 | 0.869 | 2.6% |
| 200 | 1.510 | 0.368 | 0.305 | −0.179 | 0.009 | 0.006 | 0.480 | 0.248 | 0.728 | 3.5% |
| 300 | 1.128 | 0.351 | 0.281 | −0.163 | 0.005 | 0.003 | 0.319 | 0.268 | 0.587 | 5.2% |
| 400 | 0.933 | 0.342 | 0.271 | −0.151 | 0.003 | 0.002 | 0.239 | 0.276 | 0.515 | 7.0% |
| 500 | 0.813 | 0.337 | 0.267 | −0.142 | 0.002 | 0.001 | 0.191 | 0.281 | 0.473 | 8.7% |
| 600 | 0.732 | 0.334 | 0.266 | −0.134 | 0.002 | 0.000 | 0.160 | 0.285 | 0.444 | 10.5% |
| 750 | 0.650 | 0.331 | 0.267 | −0.125 | 0.001 | 0.000 | 0.128 | 0.288 | 0.416 | 13.1% |
| 900 | 0.594 | 0.331 | 0.269 | −0.117 | 0.001 | −0.001 | 0.106 | 0.292 | 0.398 | 15.7% |

At 300 K the principal values are 0.149, 0.482 and 1.13, and the terms between branches give 46% of the mean. From 300 to 600 K the mean goes as T to the power −0.40, where particles with a classical heat capacity would give −1. The value at 50 K hangs on few modes, and is the least sure.

With the heat capacity C, the mean conductivity gives the diffusivity κ/C, which sets how fast a change of temperature spreads, and the effusivity √(κC), which sets how much heat a surface takes up.

| T (K) | κ (W/(m K)) | C (MJ/(m³ K)) | Diffusivity (mm²/s) | Effusivity (W √s/(m² K)) |
| --- | --- | --- | --- | --- |
| 100 | 1.16 | 1.04 | 1.12 | 1100 |
| 300 | 0.587 | 1.48 | 0.396 | 930 |
| 600 | 0.444 | 1.55 | 0.287 | 830 |

#### Which phonons carry it

| Frequency (THz) | Particle conductivity at 300 K (mW/(m K)) |
| --- | --- |
| 0.00 to 0.49 | 98.3 |
| 0.49 to 0.98 | 63.0 |
| 0.98 to 1.47 | 40.8 |
| 1.47 to 1.96 | 51.9 |
| 1.96 to 2.45 | 24.5 |
| 2.45 to 2.95 | 15.7 |
| 2.95 to 3.44 | 4.5 |
| 3.44 to 3.93 | 3.4 |
| 3.93 to 4.42 | 3.3 |
| 4.42 to 4.91 | 1.2 |
| 4.91 to 5.40 | 2.0 |
| 5.40 to 5.89 | 1.7 |
| 5.89 to 6.38 | 1.2 |
| 6.38 to 6.87 | 0.7 |
| 6.87 to 7.36 | 0.6 |
| 7.36 to 7.85 | 1.4 |
| 7.85 to 8.34 | 2.1 |
| 8.34 to 8.84 | 1.0 |
| 8.84 to 9.33 | 1.6 |
| 9.33 to 9.82 | 0.1 |

| Mean free path up to (nm) | Share of the particle conductivity |
| --- | --- |
| 0.12 | 0.5% |
| 0.24 | 2.5% |
| 0.48 | 5.8% |
| 0.96 | 10.9% |
| 1.9 | 22.9% |
| 3.9 | 45.7% |
| 7.7 | 63.6% |
| 15 | 73.0% |
| 31 | 83.2% |

Walls a distance L apart add a rate of about v/L to each mode. This is the mean conductivity with them, taking the terms between branches as unchanged, beside that of an isotopically pure crystal.

| T (K) | Large crystal | L = 10 nm | L = 30 nm | L = 100 nm | L = 1,000 nm | No isotopes |
| --- | --- | --- | --- | --- | --- | --- |
| 100 | 1.16 | 0.556 | 0.748 | 0.935 | 1.12 | 1.18 |
| 300 | 0.587 | 0.463 | 0.516 | 0.556 | 0.583 | 0.590 |
| 600 | 0.444 | 0.400 | 0.422 | 0.436 | 0.443 | 0.445 |

#### Convergence

At 300 K, as means over directions in W/(m K):

| Run | Wave vectors | Range of the constants (Å) | As particles | Between branches | Total |
| --- | --- | --- | --- | --- | --- |
| Main | 108 | 6.30 | 0.319 | 0.268 | 0.587 |
| Coarser mesh | 32 | 6.30 | 0.235 | 0.271 | 0.506 |
| Coarser mesh and shorter range | 32 | 5.17 | 0.243 | 0.271 | 0.513 |

The runs' differences give an error bar on the mean at 300 K. Where the finer mesh gives more, what a mesh misses is taken to go as its spacing.

| Source | Arithmetic | Change (W/(m K)) |
| --- | --- | --- |
| Mesh, carried on to an endless one | (0.587 − 0.506)/(∛(108/32) − 1) | 0.162 |
| Range of the constants | 0.513 − 0.506 | 0.007 |

The root of the sum of their squares is 0.162 W/(m K).

A finite mesh misses the longest sound waves, and relaxation times treat collisions that keep the crystal momentum as if they resisted the flow. Both tend to make the value too low, and leaving out four-phonon scattering and defects makes it too high.

### The polymorph's values

| T (K) | Mean over directions (W/(m K)) | Share from coherence between branches | Spread among orderings |
| --- | --- | --- | --- |
| 100 | 1.06 | 17% | 0.095 |
| 200 | 0.682 | 36% | 0.043 |
| 300 | 0.557 | 48% | 0.028 |
| 600 | 0.430 | 66% | 0.013 |
| 900 | 0.390 | 75% | 0.0078 |

At 300 K the mean is 0.56 ± 0.12 W/(m K). That bar is the mean's alone, and covers the mesh and the range of the third-order constants, but those constants weren't tested against DFT for ordering F2-176 or ordering F2-32. It doesn't cover the harmonic supercell's size, four-phonon scattering, the shift of frequencies with temperature or defects, which may matter more.

At 300 K ordering F2-176 conducts 1.02, 0.328 and 0.340 W/(m K) along its conventional axes a, b and c. Half of its particle part comes from mean free paths under 3.6 nm, and grains of 30 nm would bring the average over the orderings down to 0.503 W/(m K).

The error bar is the weighted mean of the orderings' own, which are 0.085 for ordering F2-176 and 0.162 for ordering F2-32. The formula for the coherence counts beating within one layer, chain or molecular unit as flow, even where no force joins that unit to the next. So it can overstate the conductivity across weak bonds, and with it the mean, which the bar doesn't cover. In ordering F2-32 a coarser mesh changes the value at 300 K by −14%, so it isn't converged to better than that. For these phonons DFT's structure of ordering F2-176 was relaxed afresh in the learned potential, which changed it by 0.6% in volume and up to 0.39 Å in an atom's place. The phonons are those of the result, which can differ from the search's structure too. With the force constants interpolated between the supercell's own wave vectors, ordering F2-176 has imaginary modes down to 0.53i THz, which are left out of any sum that meets them. They may be artefacts of that interpolation. False softness tends to overstate the atoms' thermal motion, and makes other values that hang on the lowest modes less sure. For these phonons DFT's structure of ordering F2-32 was relaxed afresh in the learned potential, which changed it by 0.8% in volume and up to 0.39 Å in an atom's place. The phonons are those of the result, which can differ from the search's structure too. With the force constants interpolated between the supercell's own wave vectors, ordering F2-32 has imaginary modes down to 0.48i THz, which are left out of any sum that meets them. They may be artefacts of that interpolation. False softness tends to overstate the atoms' thermal motion, and makes other values that hang on the lowest modes less sure. In ordering F2-176 47% of the rms force at 600 K isn't harmonic, so its values at that temperature and above are rough. In ordering F2-32 44% of the rms force at 600 K isn't harmonic, so its values at that temperature and above are rough. No separate long-range electric term is added to the phonons, so the splitting of longitudinal from transverse optical modes is missing at Γ and rough near it. The values are for a perfect crystal, and assume that the phase survives at each temperature.



Further known sources of error: the mesh of k-points or wave vectors.

## Local structure and the atoms' vibrations of polymorph F2

The phonons here are calculated in the learned interatomic potential that was used for the structure search.

Total scattering and X-ray absorption fine structure see distances between atoms, blurred by vibration. Neighbours tend to move together, so the blur is less than their separate motions would give. For two atoms joined by the unit vector d, the mean square relative displacement is σ² = d·U₁·d + d·U₂·d − 2⟨(d·u₁)(d·u₂)⟩, where U is an atom's own mean square displacement and the last term is summed over all the phonons with their phases.

Polymorph F2 is an ensemble of orderings. This covers ordering F2-176 (P1, 60 atoms) and ordering F2-32 (P1, 60 atoms), which stand for 52% and 46% of its weight at 300 K, each for itself and for any uncalculated orderings that are assigned to it. The structure F2-1 wasn't calculated here. Its share is assigned to F2-32, which has nearly the same energy and volume in DFT.

### Ordering F2-176

The phonons are the learned potential's, from a supercell of 300 atoms and a mesh of 20×4×4 wave vectors. Distances are those of its static structure, with no thermal expansion.

#### Near contacts

Each row is a set of contacts that symmetry makes equal, in the first shell of its two elements. Two elements are listed if their shortest distance is within 1.25 times the larger of their nearest-neighbour distances. A shell ends at the widest gap in their distances that begins within 1.35 times the shortest. σ² is in Å². The last column is the share of the two atoms' separate motion at 300 K that their moving together removes.

| Pair | Length (Å) | In the primitive cell | σ² at 20 K | σ² at 100 K | σ² at 200 K | σ² at 300 K | σ² at 450 K | σ² at 600 K | Correlation |
| --- | --- | --- | --- | --- | --- | --- | --- | --- | --- |
| Zn–Cl | 2.291 | 1 | 0.0027 | 0.0029 | 0.0037 | 0.0050 | 0.0070 | 0.0091 | 90% |
| Zn–Cl | 2.295 | 1 | 0.0027 | 0.0029 | 0.0039 | 0.0051 | 0.0073 | 0.0094 | 92% |
| Zn–Cl | 2.297 | 1 | 0.0027 | 0.0030 | 0.0039 | 0.0052 | 0.0073 | 0.0095 | 92% |
| Zn–Cl | 2.298 | 1 | 0.0028 | 0.0030 | 0.0039 | 0.0052 | 0.0073 | 0.0096 | 91% |
| Zn–Cl | 2.299 | 1 | 0.0027 | 0.0029 | 0.0039 | 0.0052 | 0.0073 | 0.0095 | 91% |
| Zn–Cl | 2.300 | 2 | 0.0028 | 0.0030 | 0.0039 | 0.0052 | 0.0073 | 0.0096 | 93% |
| Zn–Cl | 2.301 | 1 | 0.0028 | 0.0030 | 0.0039 | 0.0052 | 0.0073 | 0.0095 | 92% |
| Zn–Cl | 2.302 | 1 | 0.0028 | 0.0030 | 0.0039 | 0.0052 | 0.0074 | 0.0096 | 96% |
| Zn–Cl | 2.304 | 1 | 0.0028 | 0.0030 | 0.0040 | 0.0054 | 0.0076 | 0.0099 | 90% |
| Zn–Cl | 2.304 | 2 | 0.0028 | 0.0030 | 0.0040 | 0.0053 | 0.0075 | 0.0098 | 91% |
| Zn–Cl | 2.307 | 1 | 0.0028 | 0.0030 | 0.0040 | 0.0053 | 0.0076 | 0.0098 | 95% |
| Zn–Cl | 2.307 | 1 | 0.0028 | 0.0031 | 0.0042 | 0.0056 | 0.0079 | 0.0103 | 95% |
| Zn–Cl | 2.308 | 1 | 0.0028 | 0.0031 | 0.0041 | 0.0055 | 0.0079 | 0.0102 | 95% |
| Zn–Cl | 2.310 | 1 | 0.0028 | 0.0031 | 0.0041 | 0.0055 | 0.0078 | 0.0102 | 90% |
| Dy–Cl | 2.649 | 1 | 0.0026 | 0.0029 | 0.0042 | 0.0057 | 0.0082 | 0.0108 | 83% |
| Dy–Cl | 2.659 | 1 | 0.0026 | 0.0030 | 0.0043 | 0.0059 | 0.0085 | 0.0111 | 81% |
| Dy–Cl | 2.660 | 1 | 0.0027 | 0.0030 | 0.0043 | 0.0059 | 0.0085 | 0.0111 | 80% |
| Dy–Cl | 2.661 | 1 | 0.0027 | 0.0030 | 0.0043 | 0.0059 | 0.0085 | 0.0112 | 81% |
| Dy–Cl | 2.661 | 1 | 0.0027 | 0.0030 | 0.0043 | 0.0059 | 0.0085 | 0.0112 | 81% |
| Dy–Cl | 2.664 | 1 | 0.0027 | 0.0030 | 0.0043 | 0.0059 | 0.0085 | 0.0111 | 80% |
| Dy–Cl | 2.668 | 1 | 0.0027 | 0.0031 | 0.0045 | 0.0062 | 0.0090 | 0.0118 | 82% |
| Dy–Cl | 2.690 | 1 | 0.0028 | 0.0033 | 0.0048 | 0.0066 | 0.0096 | 0.0126 | 78% |
| Dy–Cl | 2.746 | 1 | 0.0031 | 0.0039 | 0.0060 | 0.0085 | 0.0124 | 0.0164 | 72% |
| Dy–Cl | 2.750 | 1 | 0.0032 | 0.0040 | 0.0062 | 0.0088 | 0.0128 | 0.0169 | 70% |
| Dy–Cl | 2.751 | 1 | 0.0031 | 0.0039 | 0.0061 | 0.0086 | 0.0125 | 0.0165 | 69% |
| Dy–Cl | 2.759 | 1 | 0.0031 | 0.0040 | 0.0062 | 0.0088 | 0.0128 | 0.0170 | 71% |
| Dy–Cl | 2.766 | 1 | 0.0032 | 0.0041 | 0.0064 | 0.0091 | 0.0132 | 0.0175 | 69% |
| Dy–Cl | 2.772 | 1 | 0.0032 | 0.0042 | 0.0066 | 0.0094 | 0.0137 | 0.0180 | 66% |
| Dy–Cl | 2.776 | 1 | 0.0033 | 0.0043 | 0.0067 | 0.0095 | 0.0139 | 0.0184 | 69% |
| Dy–Cl | 2.779 | 1 | 0.0034 | 0.0045 | 0.0072 | 0.0102 | 0.0149 | 0.0197 | 68% |
| Dy–Cl | 2.780 | 1 | 0.0033 | 0.0042 | 0.0067 | 0.0095 | 0.0138 | 0.0183 | 67% |
| Dy–Cl | 2.787 | 1 | 0.0035 | 0.0046 | 0.0074 | 0.0105 | 0.0154 | 0.0204 | 67% |
| Dy–Cl | 2.790 | 1 | 0.0035 | 0.0047 | 0.0077 | 0.0110 | 0.0161 | 0.0213 | 65% |
| Dy–Cl | 2.793 | 1 | 0.0035 | 0.0047 | 0.0077 | 0.0109 | 0.0160 | 0.0212 | 61% |
| Dy–Cl | 2.802 | 1 | 0.0035 | 0.0048 | 0.0077 | 0.0110 | 0.0162 | 0.0214 | 62% |
| Dy–Cl | 2.811 | 1 | 0.0036 | 0.0049 | 0.0080 | 0.0115 | 0.0169 | 0.0224 | 60% |
| Dy–Cl | 2.815 | 1 | 0.0036 | 0.0050 | 0.0081 | 0.0116 | 0.0170 | 0.0225 | 62% |
| Dy–Cl | 2.821 | 1 | 0.0037 | 0.0051 | 0.0084 | 0.0120 | 0.0177 | 0.0234 | 61% |
| Dy–Cl | 2.844 | 1 | 0.0037 | 0.0054 | 0.0089 | 0.0129 | 0.0189 | 0.0251 | 54% |
| Dy–Cl | 2.860 | 1 | 0.0038 | 0.0055 | 0.0093 | 0.0133 | 0.0196 | 0.0260 | 53% |
| Dy–Cl | 2.861 | 1 | 0.0038 | 0.0056 | 0.0093 | 0.0134 | 0.0197 | 0.0261 | 55% |
| Dy–Cl | 2.864 | 1 | 0.0039 | 0.0058 | 0.0097 | 0.0140 | 0.0206 | 0.0273 | 54% |
| Dy–Cl | 2.867 | 1 | 0.0039 | 0.0059 | 0.0099 | 0.0143 | 0.0210 | 0.0279 | 55% |
| Dy–Cl | 2.869 | 1 | 0.0038 | 0.0057 | 0.0095 | 0.0137 | 0.0201 | 0.0267 | 49% |
| Dy–Cl | 2.945 | 1 | 0.0045 | 0.0075 | 0.0132 | 0.0192 | 0.0284 | 0.0377 | 47% |
| Dy–Cl | 2.957 | 1 | 0.0046 | 0.0078 | 0.0138 | 0.0201 | 0.0297 | 0.0395 | 48% |
| Bi–Cl | 2.506 | 1 | 0.0020 | 0.0022 | 0.0029 | 0.0038 | 0.0053 | 0.0069 | 92% |
| Bi–Cl | 2.510 | 1 | 0.0021 | 0.0022 | 0.0030 | 0.0039 | 0.0055 | 0.0072 | 91% |
| Bi–Cl | 2.510 | 1 | 0.0021 | 0.0023 | 0.0031 | 0.0042 | 0.0059 | 0.0077 | 94% |
| Bi–Cl | 2.514 | 1 | 0.0021 | 0.0023 | 0.0030 | 0.0041 | 0.0057 | 0.0075 | 90% |
| Bi–Cl | 2.527 | 1 | 0.0022 | 0.0024 | 0.0033 | 0.0045 | 0.0064 | 0.0083 | 89% |
| Bi–Cl | 2.530 | 1 | 0.0022 | 0.0025 | 0.0034 | 0.0046 | 0.0066 | 0.0086 | 91% |
| Bi–Cl | 2.530 | 1 | 0.0022 | 0.0025 | 0.0034 | 0.0046 | 0.0066 | 0.0086 | 89% |
| Bi–Cl | 2.530 | 1 | 0.0022 | 0.0025 | 0.0034 | 0.0046 | 0.0065 | 0.0085 | 88% |
| Bi–Cl | 2.531 | 1 | 0.0022 | 0.0025 | 0.0034 | 0.0046 | 0.0066 | 0.0086 | 88% |
| Bi–Cl | 2.544 | 1 | 0.0022 | 0.0026 | 0.0036 | 0.0049 | 0.0070 | 0.0091 | 86% |
| Bi–Cl | 2.547 | 1 | 0.0023 | 0.0026 | 0.0036 | 0.0050 | 0.0071 | 0.0093 | 90% |
| Bi–Cl | 2.577 | 1 | 0.0023 | 0.0027 | 0.0037 | 0.0051 | 0.0073 | 0.0095 | 87% |
| Bi–Cl | 2.579 | 1 | 0.0025 | 0.0032 | 0.0047 | 0.0065 | 0.0095 | 0.0124 | 83% |
| Bi–Cl | 2.605 | 1 | 0.0025 | 0.0031 | 0.0046 | 0.0064 | 0.0092 | 0.0121 | 85% |
| Bi–Cl | 2.621 | 1 | 0.0028 | 0.0044 | 0.0071 | 0.0102 | 0.0149 | 0.0197 | 75% |
| Bi–Cl | 2.621 | 1 | 0.0029 | 0.0045 | 0.0074 | 0.0106 | 0.0156 | 0.0206 | 77% |
| Bi–Cl | 2.623 | 1 | 0.0029 | 0.0048 | 0.0079 | 0.0113 | 0.0166 | 0.0220 | 74% |
| Bi–Cl | 2.627 | 1 | 0.0028 | 0.0043 | 0.0070 | 0.0100 | 0.0146 | 0.0193 | 75% |
| Bi–Cl | 2.659 | 1 | 0.0029 | 0.0043 | 0.0069 | 0.0099 | 0.0145 | 0.0191 | 73% |
| Bi–Cl | 2.660 | 1 | 0.0030 | 0.0045 | 0.0073 | 0.0104 | 0.0152 | 0.0201 | 75% |
| Bi–Cl | 2.663 | 1 | 0.0029 | 0.0039 | 0.0062 | 0.0088 | 0.0128 | 0.0169 | 74% |
| Bi–Cl | 2.666 | 1 | 0.0029 | 0.0039 | 0.0061 | 0.0087 | 0.0127 | 0.0167 | 76% |
| Bi–Cl | 2.669 | 1 | 0.0029 | 0.0040 | 0.0063 | 0.0089 | 0.0130 | 0.0171 | 73% |
| Bi–Cl | 2.684 | 1 | 0.0030 | 0.0043 | 0.0068 | 0.0097 | 0.0142 | 0.0188 | 70% |
| Bi–Cl | 2.916 | 1 | 0.0045 | 0.0085 | 0.0153 | 0.0225 | 0.0334 | 0.0443 | 32% |
| Bi–Cl | 2.922 | 1 | 0.0040 | 0.0060 | 0.0101 | 0.0147 | 0.0217 | 0.0287 | 61% |
| Bi–Cl | 2.932 | 1 | 0.0044 | 0.0082 | 0.0148 | 0.0216 | 0.0320 | 0.0426 | 38% |
| Bi–Cl | 2.937 | 1 | 0.0045 | 0.0087 | 0.0156 | 0.0229 | 0.0339 | 0.0451 | 35% |
| Bi–Cl | 2.939 | 1 | 0.0040 | 0.0061 | 0.0104 | 0.0151 | 0.0223 | 0.0296 | 61% |
| Bi–Cl | 2.943 | 1 | 0.0043 | 0.0066 | 0.0114 | 0.0165 | 0.0244 | 0.0324 | 62% |
| Bi–Cl | 2.949 | 1 | 0.0046 | 0.0090 | 0.0162 | 0.0237 | 0.0352 | 0.0467 | 32% |
| Bi–Cl | 2.953 | 1 | 0.0041 | 0.0063 | 0.0108 | 0.0156 | 0.0230 | 0.0306 | 61% |
| Bi–Cl | 2.954 | 1 | 0.0040 | 0.0060 | 0.0103 | 0.0149 | 0.0219 | 0.0291 | 63% |
| Bi–Cl | 2.956 | 1 | 0.0050 | 0.0112 | 0.0206 | 0.0304 | 0.0452 | 0.0601 | 32% |
| Bi–Cl | 2.978 | 1 | 0.0055 | 0.0131 | 0.0245 | 0.0362 | 0.0540 | 0.0718 | 21% |
| Bi–Cl | 2.980 | 1 | 0.0058 | 0.0132 | 0.0246 | 0.0364 | 0.0543 | 0.0722 | 17% |
| Bi–Cl | 2.986 | 1 | 0.0063 | 0.0155 | 0.0292 | 0.0432 | 0.0644 | 0.0857 | 16% |
| Bi–Cl | 2.992 | 1 | 0.0062 | 0.0156 | 0.0295 | 0.0437 | 0.0651 | 0.0867 | 20% |
| Bi–Cl | 3.010 | 1 | 0.0065 | 0.0169 | 0.0320 | 0.0474 | 0.0707 | 0.0941 | 10% |
| Bi–Cl | 3.032 | 1 | 0.0043 | 0.0064 | 0.0110 | 0.0159 | 0.0235 | 0.0312 | 59% |
| Bi–Cl | 3.057 | 1 | 0.0043 | 0.0072 | 0.0125 | 0.0182 | 0.0270 | 0.0358 | 47% |
| Bi–Cl | 3.077 | 1 | 0.0044 | 0.0075 | 0.0132 | 0.0193 | 0.0286 | 0.0379 | 43% |
| Bi–Cl | 3.078 | 1 | 0.0054 | 0.0121 | 0.0224 | 0.0330 | 0.0492 | 0.0654 | 27% |
| Bi–Cl | 3.078 | 1 | 0.0046 | 0.0076 | 0.0134 | 0.0196 | 0.0291 | 0.0386 | 48% |
| Bi–Cl | 3.079 | 1 | 0.0043 | 0.0070 | 0.0121 | 0.0176 | 0.0261 | 0.0346 | 50% |
| Bi–Cl | 3.082 | 1 | 0.0043 | 0.0071 | 0.0124 | 0.0180 | 0.0266 | 0.0353 | 47% |
| Bi–Cl | 3.084 | 1 | 0.0046 | 0.0070 | 0.0121 | 0.0176 | 0.0261 | 0.0346 | 59% |
| Bi–Cl | 3.085 | 1 | 0.0046 | 0.0079 | 0.0139 | 0.0203 | 0.0301 | 0.0400 | 45% |
| Bi–Cl | 3.100 | 1 | 0.0047 | 0.0085 | 0.0152 | 0.0222 | 0.0330 | 0.0438 | 41% |
| Bi–Cl | 3.107 | 1 | 0.0047 | 0.0078 | 0.0137 | 0.0200 | 0.0297 | 0.0394 | 50% |
| Bi–Cl | 3.112 | 1 | 0.0049 | 0.0090 | 0.0162 | 0.0237 | 0.0352 | 0.0467 | 45% |
| Bi–Cl | 3.116 | 1 | 0.0050 | 0.0092 | 0.0166 | 0.0243 | 0.0361 | 0.0480 | 42% |
| Bi–Cl | 3.119 | 1 | 0.0055 | 0.0121 | 0.0224 | 0.0330 | 0.0492 | 0.0654 | 37% |
| Bi–Cl | 3.127 | 1 | 0.0050 | 0.0098 | 0.0177 | 0.0260 | 0.0386 | 0.0513 | 40% |
| Bi–Cl | 3.137 | 1 | 0.0048 | 0.0077 | 0.0135 | 0.0197 | 0.0292 | 0.0387 | 59% |
| Bi–Cl | 3.139 | 1 | 0.0044 | 0.0068 | 0.0117 | 0.0170 | 0.0252 | 0.0334 | 63% |
| Bi–Cl | 3.142 | 1 | 0.0053 | 0.0092 | 0.0165 | 0.0243 | 0.0360 | 0.0479 | 51% |
| Bi–Cl | 3.144 | 1 | 0.0045 | 0.0074 | 0.0131 | 0.0191 | 0.0282 | 0.0375 | 51% |
| Bi–Cl | 3.158 | 1 | 0.0043 | 0.0069 | 0.0120 | 0.0174 | 0.0258 | 0.0342 | 55% |
| Bi–Cl | 3.167 | 1 | 0.0055 | 0.0097 | 0.0176 | 0.0258 | 0.0383 | 0.0509 | 60% |
| Bi–Cl | 3.181 | 1 | 0.0069 | 0.0178 | 0.0339 | 0.0503 | 0.0750 | 0.0998 | 11% |
| Bi–Cl | 3.283 | 1 | 0.0078 | 0.0217 | 0.0415 | 0.0617 | 0.0922 | 0.1227 | 16% |

Where a shell is narrow, a measurement sees its thermal σ² and the static variance of its lengths added together. By kind, and split at any gap of over 0.2 Å, these are:

| Pair | Contacts in the primitive cell | Mean length (Å) | Static variance (Å²) | Thermal σ² at 20 K (Å²) | At 300 K | Range of lengths (Å) | Range of σ² at 300 K |
| --- | --- | --- | --- | --- | --- | --- | --- |
| Zn–Cl | 16 | 2.302 | 0.0000 | 0.0028 | 0.0053 | 2.291 to 2.310 | 0.0050 to 0.0056 |
| Dy–Cl | 32 | 2.777 | 0.0067 | 0.0033 | 0.0103 | 2.649 to 2.957 | 0.0057 to 0.0201 |
| Bi–Cl from 2.51 Å | 24 | 2.585 | 0.0037 | 0.0025 | 0.0069 | 2.506 to 2.684 | 0.0038 to 0.0113 |
| Bi–Cl from 2.92 Å | 38 | 3.053 | 0.0080 | 0.0049 | 0.0255 | 2.916 to 3.283 | 0.0147 to 0.0617 |

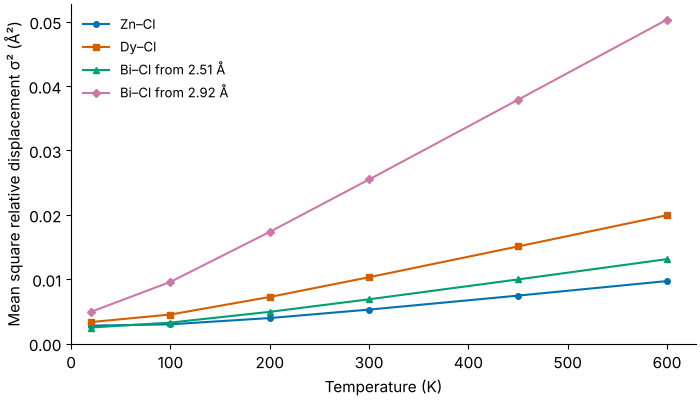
The mean σ² of each kind of near contact in ordering F2-176. A stiff bond has a small value that rises slowly.

#### Pair distribution

Every pair within 13.5 Å adds a Gaussian of variance σ² at its distance. With ρᵢⱼ(r) the pairs of two elements per Å and per atom, each counted from both of its atoms, ρ the atoms per Å³ and w an element's weight, G(r) = Σ wᵢ·wⱼ·ρᵢⱼ(r)/(⟨w⟩²·r) − 4πr·ρ. Here ρ = 1/26.351. For X-rays w is taken as the atomic number, and for neutrons it is the natural element's scattering length in pymatgen's table. At 300 K, in 1/Å²:

| r (Å) | X-rays | neutrons |
| --- | --- | --- |
| 1.20 | −0.57 | −0.57 |
| 1.30 | −0.62 | −0.62 |
| 1.40 | −0.67 | −0.67 |
| 1.50 | −0.72 | −0.72 |
| 1.60 | −0.76 | −0.76 |
| 1.70 | −0.81 | −0.81 |
| 1.80 | −0.86 | −0.86 |
| 1.90 | −0.91 | −0.91 |
| 2.00 | −0.95 | −0.95 |
| 2.10 | −0.98 | −0.98 |
| 2.20 | −0.76 | −0.76 |
| 2.30 | −0.36 | −0.35 |
| 2.40 | −0.54 | −0.68 |
| 2.50 | 0.67 | −0.06 |
| 2.60 | 1.25 | 0.73 |
| 2.70 | 1.20 | 1.27 |
| 2.80 | 0.86 | 1.01 |
| 2.90 | 0.56 | 0.41 |
| 3.00 | 0.44 | 0.04 |
| 3.10 | 0.28 | 0.02 |
| 3.20 | −0.01 | 0.41 |
| 3.30 | −0.26 | 1.07 |
| 3.40 | −0.45 | 1.34 |
| 3.50 | −0.63 | 1.13 |
| 3.60 | −0.65 | 0.93 |
| 3.70 | −0.02 | 0.98 |
| 3.80 | 1.59 | 1.18 |
| 3.90 | 1.69 | 0.75 |
| 4.00 | −0.24 | −0.36 |
| 4.10 | −1.36 | −1.13 |
| 4.20 | −1.56 | −1.47 |
| 4.30 | −1.33 | −1.53 |
| 4.40 | −0.65 | −1.37 |
| 4.50 | 0.19 | −1.03 |
| 4.60 | 0.67 | −0.63 |
| 4.70 | 0.86 | −0.23 |
| 4.80 | 0.88 | 0.00 |
| 4.90 | 0.57 | −0.09 |
| 5.00 | 0.11 | −0.20 |
| 5.10 | −0.23 | −0.01 |
| 5.20 | −0.47 | 0.31 |
| 5.30 | −0.71 | 0.30 |
| 5.40 | −0.92 | −0.09 |
| 5.50 | −0.96 | −0.52 |
| 5.60 | −0.72 | −0.70 |
| 5.70 | −0.22 | −0.56 |
| 5.80 | 0.33 | −0.19 |
| 5.90 | 0.72 | 0.37 |
| 6.00 | 0.93 | 1.07 |
| 6.10 | 0.97 | 1.59 |
| 6.20 | 0.79 | 1.59 |
| 6.30 | 0.49 | 1.25 |
| 6.40 | 0.17 | 0.88 |
| 6.50 | −0.22 | 0.48 |
| 6.60 | −0.64 | 0.04 |
| 6.70 | −0.90 | −0.34 |
| 6.80 | −0.85 | −0.54 |
| 6.90 | −0.66 | −0.59 |
| 7.00 | −0.54 | −0.59 |
| 7.10 | −0.39 | −0.61 |
| 7.20 | −0.11 | −0.66 |
| 7.30 | 0.22 | −0.71 |
| 7.40 | 0.44 | −0.68 |
| 7.50 | 0.60 | −0.51 |
| 7.60 | 0.96 | −0.17 |
| 7.70 | 1.36 | 0.13 |
| 7.80 | 1.21 | 0.14 |
| 7.90 | 0.76 | 0.05 |
| 8.00 | 0.59 | 0.15 |

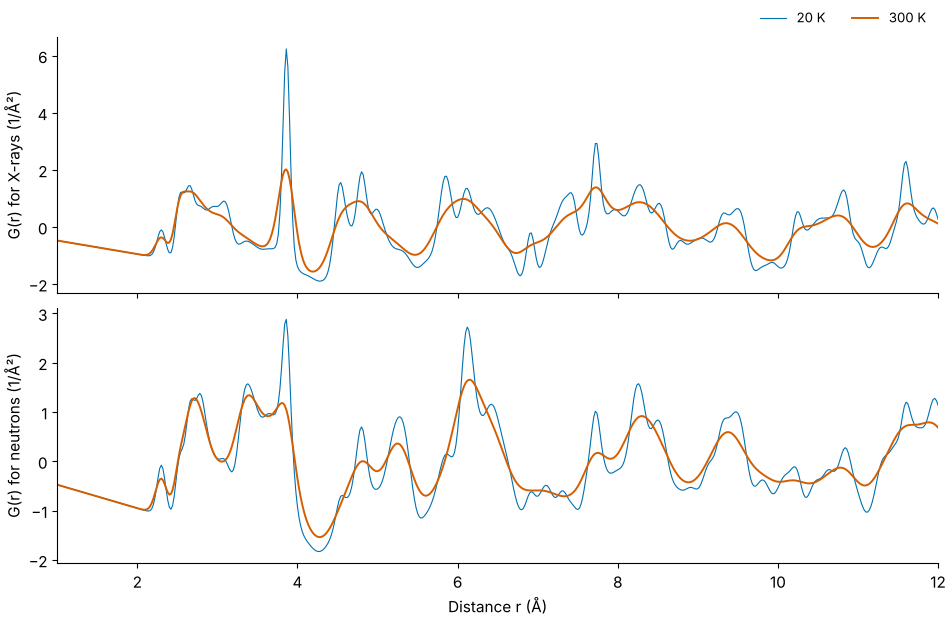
The reduced pair distribution function of ordering F2-176 at 20 and 300 K, weighted for X-rays and for neutrons. The peaks' widths come from harmonic vibration alone, with no instrument's blur.

#### Kinetic energies and isotopes

An atom's kinetic energy K is half of its share of every mode's energy, and its mean force constant is its mass times its mean square angular frequency. K exceeds the classical 3kT/2 by an amount that, when hot, goes as the force constant over the mass, so among one element's sites the stiffest draws the heavy isotopes most. Modes too soft to count elsewhere are given their classical energy here. For a nominal isotope one unit heavier than the element's mean mass m, whether or not it has one, ln β = (K/kT − 3/2)/(m + 1), to first order in the mass. For the first site below at 300 K that is (41.373/25.852 − 1.5)/(35.45 + 1) = 2.75×10⁻³. Between two phases at equilibrium the difference of their 1000 ln β is the vibrational part of the fractionation, per thousand. In the heaviest elements the nucleus's size matters more.

| Element | Atoms | Nearest neighbour (Å) | K at 20 K (meV) | K at 300 K | K at 600 K | Force constant (N/m) | 1000 ln β at 300 K | At 600 K |
| --- | --- | --- | --- | --- | --- | --- | --- | --- |
| Cl | 1 | 2.684 | 16.667 | 41.373 | 78.870 | 74 | 2.75 | 0.70 |
| Cl | 1 | 2.746 | 16.708 | 41.368 | 78.868 | 74 | 2.75 | 0.70 |
| Cl | 1 | 2.577 | 16.667 | 41.455 | 78.915 | 77 | 2.84 | 0.72 |
| Cl | 1 | 2.659 | 17.393 | 41.613 | 78.994 | 81 | 3.01 | 0.76 |
| Cl | 1 | 2.663 | 16.957 | 41.462 | 78.916 | 77 | 2.85 | 0.72 |
| Cl | 1 | 2.759 | 17.001 | 41.456 | 78.913 | 77 | 2.84 | 0.72 |
| Cl | 1 | 2.544 | 16.076 | 41.325 | 78.849 | 73 | 2.70 | 0.69 |
| Cl | 1 | 2.510 | 14.701 | 41.132 | 78.754 | 68 | 2.50 | 0.64 |
| Cl | 1 | 2.664 | 17.068 | 41.499 | 78.935 | 78 | 2.89 | 0.73 |
| Cl | 1 | 2.780 | 16.972 | 41.439 | 78.904 | 76 | 2.82 | 0.72 |
| Cl | 1 | 2.750 | 16.239 | 41.236 | 78.800 | 70 | 2.61 | 0.66 |
| Cl | 1 | 2.666 | 16.858 | 41.418 | 78.893 | 76 | 2.80 | 0.71 |
| Cl | 1 | 2.304 | 16.430 | 41.595 | 78.990 | 81 | 2.99 | 0.76 |
| Cl | 1 | 2.298 | 15.929 | 41.541 | 78.964 | 80 | 2.93 | 0.75 |
| Cl | 1 | 2.660 | 17.345 | 41.597 | 78.986 | 81 | 2.99 | 0.76 |
| Cl | 1 | 2.669 | 16.786 | 41.394 | 78.881 | 75 | 2.78 | 0.70 |
| Cl | 1 | 2.772 | 16.717 | 41.392 | 78.881 | 75 | 2.77 | 0.70 |
| Cl | 1 | 2.530 | 15.970 | 41.333 | 78.854 | 73 | 2.71 | 0.69 |
| Cl | 1 | 2.299 | 16.424 | 41.793 | 79.095 | 87 | 3.20 | 0.82 |
| Cl | 1 | 2.530 | 14.707 | 41.094 | 78.734 | 67 | 2.46 | 0.63 |
| Cl | 1 | 2.766 | 17.043 | 41.487 | 78.929 | 78 | 2.87 | 0.73 |
| Cl | 1 | 2.295 | 16.320 | 41.779 | 79.088 | 87 | 3.18 | 0.81 |
| Cl | 1 | 2.627 | 16.136 | 41.254 | 78.811 | 71 | 2.63 | 0.67 |
| Cl | 1 | 2.291 | 16.649 | 41.877 | 79.139 | 90 | 3.29 | 0.84 |
| Cl | 1 | 2.304 | 16.361 | 41.599 | 78.992 | 81 | 2.99 | 0.76 |
| Cl | 1 | 2.649 | 17.324 | 41.598 | 78.986 | 81 | 2.99 | 0.76 |
| Cl | 1 | 2.659 | 16.665 | 41.378 | 78.874 | 74 | 2.76 | 0.70 |
| Cl | 1 | 2.776 | 16.560 | 41.347 | 78.858 | 74 | 2.73 | 0.69 |
| Cl | 1 | 2.531 | 16.550 | 41.474 | 78.926 | 77 | 2.86 | 0.73 |
| Cl | 1 | 2.510 | 14.564 | 41.127 | 78.752 | 68 | 2.49 | 0.63 |
| Cl | 1 | 2.300 | 15.807 | 41.521 | 78.953 | 79 | 2.91 | 0.74 |
| Cl | 1 | 2.751 | 17.170 | 41.525 | 78.949 | 79 | 2.92 | 0.74 |
| Cl | 1 | 2.297 | 16.321 | 41.785 | 79.092 | 87 | 3.19 | 0.81 |
| Cl | 1 | 2.660 | 16.345 | 41.301 | 78.834 | 72 | 2.68 | 0.68 |
| Cl | 1 | 2.547 | 15.816 | 41.268 | 78.820 | 71 | 2.64 | 0.67 |
| Cl | 1 | 2.605 | 16.638 | 41.407 | 78.889 | 75 | 2.79 | 0.71 |
| Cl | 1 | 2.527 | 16.587 | 41.485 | 78.932 | 78 | 2.87 | 0.73 |
| Cl | 1 | 2.621 | 16.193 | 41.279 | 78.824 | 72 | 2.65 | 0.67 |
| Cl | 1 | 2.621 | 16.029 | 41.234 | 78.800 | 70 | 2.61 | 0.66 |
| Cl | 1 | 2.530 | 16.175 | 41.378 | 78.877 | 75 | 2.76 | 0.70 |
| Cl | 1 | 2.514 | 15.694 | 41.301 | 78.839 | 73 | 2.68 | 0.68 |
| Cl | 1 | 2.506 | 14.373 | 41.097 | 78.737 | 67 | 2.46 | 0.63 |
| Cl | 1 | 2.623 | 15.873 | 41.198 | 78.782 | 69 | 2.57 | 0.65 |
| Cl | 1 | 2.579 | 15.258 | 41.080 | 78.723 | 66 | 2.44 | 0.62 |
| Zn | 1 | 2.291 | 13.937 | 41.103 | 78.741 | 124 | 1.35 | 0.35 |
| Zn | 1 | 2.295 | 13.552 | 41.000 | 78.688 | 118 | 1.29 | 0.33 |
| Zn | 1 | 2.297 | 13.619 | 41.020 | 78.698 | 119 | 1.31 | 0.33 |
| Zn | 1 | 2.299 | 13.892 | 41.092 | 78.735 | 123 | 1.35 | 0.34 |
| Dy | 1 | 2.664 | 9.562 | 39.823 | 78.084 | 136 | 0.25 | 0.06 |
| Dy | 1 | 2.649 | 9.871 | 39.879 | 78.112 | 144 | 0.26 | 0.07 |
| Dy | 1 | 2.660 | 9.930 | 39.881 | 78.113 | 144 | 0.26 | 0.07 |
| Dy | 1 | 2.659 | 9.919 | 39.882 | 78.114 | 144 | 0.26 | 0.07 |
| Bi | 1 | 2.510 | 7.875 | 39.667 | 78.007 | 150 | 0.16 | 0.04 |
| Bi | 1 | 2.544 | 7.583 | 39.509 | 77.926 | 123 | 0.13 | 0.03 |
| Bi | 1 | 2.530 | 7.598 | 39.521 | 77.932 | 125 | 0.14 | 0.03 |
| Bi | 1 | 2.531 | 7.598 | 39.532 | 77.938 | 127 | 0.14 | 0.04 |
| Bi | 1 | 2.514 | 7.642 | 39.584 | 77.964 | 136 | 0.15 | 0.04 |
| Bi | 1 | 2.506 | 7.881 | 39.710 | 78.030 | 158 | 0.17 | 0.04 |
| Bi | 1 | 2.527 | 7.532 | 39.538 | 77.941 | 128 | 0.14 | 0.04 |
| Bi | 1 | 2.530 | 7.550 | 39.530 | 77.937 | 127 | 0.14 | 0.04 |

### Ordering F2-32

The phonons are the learned potential's, from a supercell of 300 atoms and a mesh of 20×4×4 wave vectors. Distances are those of its static structure, with no thermal expansion.

#### Near contacts

Each row is a set of contacts that symmetry makes equal, in the first shell of its two elements. Two elements are listed if their shortest distance is within 1.25 times the larger of their nearest-neighbour distances. A shell ends at the widest gap in their distances that begins within 1.35 times the shortest. σ² is in Å². The last column is the share of the two atoms' separate motion at 300 K that their moving together removes.

| Pair | Length (Å) | In the primitive cell | σ² at 20 K | σ² at 100 K | σ² at 200 K | σ² at 300 K | σ² at 450 K | σ² at 600 K | Correlation |
| --- | --- | --- | --- | --- | --- | --- | --- | --- | --- |
| Zn–Cl | 2.292 | 1 | 0.0027 | 0.0029 | 0.0038 | 0.0050 | 0.0071 | 0.0092 | 91% |
| Zn–Cl | 2.292 | 1 | 0.0027 | 0.0029 | 0.0038 | 0.0050 | 0.0071 | 0.0093 | 92% |
| Zn–Cl | 2.294 | 1 | 0.0027 | 0.0029 | 0.0038 | 0.0051 | 0.0072 | 0.0094 | 91% |
| Zn–Cl | 2.299 | 1 | 0.0028 | 0.0030 | 0.0039 | 0.0052 | 0.0074 | 0.0096 | 91% |
| Zn–Cl | 2.300 | 1 | 0.0028 | 0.0030 | 0.0039 | 0.0052 | 0.0074 | 0.0096 | 89% |
| Zn–Cl | 2.300 | 1 | 0.0028 | 0.0030 | 0.0039 | 0.0052 | 0.0074 | 0.0096 | 91% |
| Zn–Cl | 2.300 | 1 | 0.0028 | 0.0030 | 0.0039 | 0.0052 | 0.0073 | 0.0095 | 94% |
| Zn–Cl | 2.301 | 1 | 0.0028 | 0.0030 | 0.0040 | 0.0053 | 0.0074 | 0.0097 | 90% |
| Zn–Cl | 2.301 | 1 | 0.0028 | 0.0030 | 0.0040 | 0.0053 | 0.0075 | 0.0098 | 91% |
| Zn–Cl | 2.302 | 1 | 0.0028 | 0.0030 | 0.0039 | 0.0052 | 0.0073 | 0.0095 | 92% |
| Zn–Cl | 2.303 | 1 | 0.0028 | 0.0030 | 0.0040 | 0.0053 | 0.0075 | 0.0097 | 89% |
| Zn–Cl | 2.303 | 1 | 0.0028 | 0.0030 | 0.0039 | 0.0052 | 0.0074 | 0.0096 | 91% |
| Zn–Cl | 2.304 | 1 | 0.0028 | 0.0030 | 0.0040 | 0.0053 | 0.0074 | 0.0097 | 94% |
| Zn–Cl | 2.306 | 1 | 0.0028 | 0.0030 | 0.0040 | 0.0054 | 0.0076 | 0.0099 | 89% |
| Zn–Cl | 2.313 | 1 | 0.0029 | 0.0032 | 0.0043 | 0.0058 | 0.0082 | 0.0107 | 94% |
| Zn–Cl | 2.314 | 1 | 0.0029 | 0.0032 | 0.0044 | 0.0059 | 0.0083 | 0.0109 | 94% |
| Dy–Cl | 2.650 | 1 | 0.0026 | 0.0029 | 0.0041 | 0.0056 | 0.0081 | 0.0106 | 82% |
| Dy–Cl | 2.653 | 1 | 0.0026 | 0.0029 | 0.0042 | 0.0057 | 0.0082 | 0.0107 | 80% |
| Dy–Cl | 2.655 | 1 | 0.0026 | 0.0030 | 0.0042 | 0.0058 | 0.0083 | 0.0109 | 81% |
| Dy–Cl | 2.659 | 2 | 0.0026 | 0.0030 | 0.0043 | 0.0059 | 0.0084 | 0.0111 | 81% |
| Dy–Cl | 2.659 | 1 | 0.0026 | 0.0030 | 0.0043 | 0.0058 | 0.0084 | 0.0110 | 80% |
| Dy–Cl | 2.661 | 1 | 0.0027 | 0.0030 | 0.0043 | 0.0059 | 0.0085 | 0.0112 | 82% |
| Dy–Cl | 2.666 | 1 | 0.0027 | 0.0031 | 0.0044 | 0.0060 | 0.0087 | 0.0114 | 81% |
| Dy–Cl | 2.759 | 1 | 0.0031 | 0.0039 | 0.0060 | 0.0084 | 0.0123 | 0.0162 | 70% |
| Dy–Cl | 2.762 | 1 | 0.0032 | 0.0041 | 0.0065 | 0.0092 | 0.0134 | 0.0177 | 67% |
| Dy–Cl | 2.764 | 1 | 0.0032 | 0.0041 | 0.0064 | 0.0090 | 0.0132 | 0.0174 | 71% |
| Dy–Cl | 2.767 | 1 | 0.0032 | 0.0041 | 0.0065 | 0.0092 | 0.0134 | 0.0177 | 69% |
| Dy–Cl | 2.769 | 1 | 0.0032 | 0.0041 | 0.0064 | 0.0090 | 0.0131 | 0.0173 | 68% |
| Dy–Cl | 2.776 | 1 | 0.0033 | 0.0042 | 0.0067 | 0.0095 | 0.0138 | 0.0183 | 70% |
| Dy–Cl | 2.786 | 1 | 0.0032 | 0.0041 | 0.0065 | 0.0091 | 0.0133 | 0.0176 | 68% |
| Dy–Cl | 2.789 | 1 | 0.0032 | 0.0041 | 0.0065 | 0.0092 | 0.0134 | 0.0177 | 67% |
| Dy–Cl | 2.791 | 1 | 0.0034 | 0.0044 | 0.0070 | 0.0100 | 0.0146 | 0.0193 | 64% |
| Dy–Cl | 2.791 | 1 | 0.0032 | 0.0041 | 0.0065 | 0.0092 | 0.0134 | 0.0177 | 68% |
| Dy–Cl | 2.798 | 1 | 0.0033 | 0.0043 | 0.0067 | 0.0095 | 0.0139 | 0.0184 | 64% |
| Dy–Cl | 2.799 | 1 | 0.0035 | 0.0047 | 0.0075 | 0.0107 | 0.0157 | 0.0208 | 65% |
| Dy–Cl | 2.803 | 1 | 0.0036 | 0.0049 | 0.0080 | 0.0114 | 0.0167 | 0.0221 | 65% |
| Dy–Cl | 2.809 | 1 | 0.0036 | 0.0049 | 0.0081 | 0.0116 | 0.0169 | 0.0224 | 63% |
| Dy–Cl | 2.812 | 1 | 0.0036 | 0.0050 | 0.0081 | 0.0116 | 0.0170 | 0.0225 | 63% |
| Dy–Cl | 2.814 | 1 | 0.0037 | 0.0052 | 0.0085 | 0.0122 | 0.0179 | 0.0237 | 59% |
| Dy–Cl | 2.837 | 1 | 0.0034 | 0.0047 | 0.0077 | 0.0110 | 0.0161 | 0.0213 | 63% |
| Dy–Cl | 2.852 | 1 | 0.0037 | 0.0052 | 0.0085 | 0.0122 | 0.0179 | 0.0237 | 57% |
| Dy–Cl | 2.854 | 1 | 0.0037 | 0.0053 | 0.0088 | 0.0127 | 0.0187 | 0.0247 | 57% |
| Dy–Cl | 2.860 | 1 | 0.0038 | 0.0057 | 0.0096 | 0.0139 | 0.0205 | 0.0271 | 57% |
| Dy–Cl | 2.863 | 1 | 0.0038 | 0.0056 | 0.0093 | 0.0134 | 0.0197 | 0.0261 | 56% |
| Dy–Cl | 2.871 | 1 | 0.0039 | 0.0057 | 0.0096 | 0.0139 | 0.0205 | 0.0271 | 51% |
| Dy–Cl | 2.874 | 1 | 0.0037 | 0.0055 | 0.0092 | 0.0133 | 0.0195 | 0.0259 | 58% |
| Dy–Cl | 2.879 | 1 | 0.0040 | 0.0060 | 0.0101 | 0.0146 | 0.0215 | 0.0284 | 55% |
| Bi–Cl | 2.505 | 1 | 0.0020 | 0.0022 | 0.0029 | 0.0038 | 0.0053 | 0.0069 | 92% |
| Bi–Cl | 2.512 | 1 | 0.0021 | 0.0022 | 0.0029 | 0.0039 | 0.0055 | 0.0071 | 92% |
| Bi–Cl | 2.512 | 1 | 0.0021 | 0.0022 | 0.0030 | 0.0039 | 0.0055 | 0.0072 | 91% |
| Bi–Cl | 2.518 | 1 | 0.0021 | 0.0023 | 0.0030 | 0.0040 | 0.0057 | 0.0074 | 91% |
| Bi–Cl | 2.518 | 1 | 0.0021 | 0.0024 | 0.0032 | 0.0043 | 0.0061 | 0.0079 | 93% |
| Bi–Cl | 2.519 | 1 | 0.0021 | 0.0024 | 0.0032 | 0.0043 | 0.0061 | 0.0080 | 93% |
| Bi–Cl | 2.521 | 1 | 0.0021 | 0.0024 | 0.0033 | 0.0044 | 0.0063 | 0.0082 | 91% |
| Bi–Cl | 2.525 | 1 | 0.0022 | 0.0024 | 0.0033 | 0.0045 | 0.0063 | 0.0083 | 89% |
| Bi–Cl | 2.531 | 1 | 0.0022 | 0.0025 | 0.0034 | 0.0046 | 0.0065 | 0.0085 | 88% |
| Bi–Cl | 2.538 | 1 | 0.0022 | 0.0025 | 0.0035 | 0.0047 | 0.0068 | 0.0088 | 87% |
| Bi–Cl | 2.539 | 1 | 0.0022 | 0.0025 | 0.0034 | 0.0046 | 0.0065 | 0.0085 | 91% |
| Bi–Cl | 2.543 | 1 | 0.0022 | 0.0025 | 0.0035 | 0.0047 | 0.0067 | 0.0087 | 91% |
| Bi–Cl | 2.556 | 1 | 0.0023 | 0.0027 | 0.0039 | 0.0053 | 0.0076 | 0.0100 | 88% |
| Bi–Cl | 2.561 | 1 | 0.0023 | 0.0028 | 0.0041 | 0.0056 | 0.0080 | 0.0105 | 88% |
| Bi–Cl | 2.562 | 1 | 0.0023 | 0.0028 | 0.0041 | 0.0056 | 0.0081 | 0.0106 | 88% |
| Bi–Cl | 2.566 | 1 | 0.0024 | 0.0029 | 0.0043 | 0.0059 | 0.0085 | 0.0111 | 87% |
| Bi–Cl | 2.627 | 1 | 0.0028 | 0.0042 | 0.0067 | 0.0096 | 0.0140 | 0.0185 | 76% |
| Bi–Cl | 2.639 | 1 | 0.0029 | 0.0044 | 0.0072 | 0.0103 | 0.0152 | 0.0200 | 75% |
| Bi–Cl | 2.655 | 1 | 0.0029 | 0.0041 | 0.0066 | 0.0093 | 0.0136 | 0.0180 | 76% |
| Bi–Cl | 2.657 | 1 | 0.0029 | 0.0042 | 0.0067 | 0.0096 | 0.0140 | 0.0185 | 73% |
| Bi–Cl | 2.658 | 1 | 0.0028 | 0.0038 | 0.0060 | 0.0085 | 0.0123 | 0.0163 | 77% |
| Bi–Cl | 2.661 | 1 | 0.0028 | 0.0038 | 0.0060 | 0.0085 | 0.0124 | 0.0164 | 77% |
| Bi–Cl | 2.664 | 1 | 0.0028 | 0.0038 | 0.0060 | 0.0085 | 0.0124 | 0.0164 | 73% |
| Bi–Cl | 2.668 | 1 | 0.0028 | 0.0038 | 0.0060 | 0.0085 | 0.0124 | 0.0163 | 75% |
| Bi–Cl | 2.917 | 1 | 0.0039 | 0.0057 | 0.0096 | 0.0138 | 0.0204 | 0.0270 | 61% |
| Bi–Cl | 2.918 | 1 | 0.0043 | 0.0078 | 0.0139 | 0.0203 | 0.0302 | 0.0400 | 45% |
| Bi–Cl | 2.933 | 1 | 0.0045 | 0.0085 | 0.0153 | 0.0225 | 0.0334 | 0.0443 | 39% |
| Bi–Cl | 2.943 | 1 | 0.0041 | 0.0062 | 0.0106 | 0.0153 | 0.0226 | 0.0300 | 61% |
| Bi–Cl | 2.956 | 1 | 0.0053 | 0.0115 | 0.0211 | 0.0312 | 0.0464 | 0.0617 | 28% |
| Bi–Cl | 2.957 | 1 | 0.0044 | 0.0067 | 0.0116 | 0.0168 | 0.0248 | 0.0329 | 63% |
| Bi–Cl | 2.960 | 1 | 0.0044 | 0.0082 | 0.0146 | 0.0214 | 0.0318 | 0.0422 | 37% |
| Bi–Cl | 2.965 | 1 | 0.0053 | 0.0121 | 0.0224 | 0.0331 | 0.0492 | 0.0655 | 27% |
| Bi–Cl | 2.968 | 1 | 0.0047 | 0.0092 | 0.0166 | 0.0244 | 0.0362 | 0.0481 | 38% |
| Bi–Cl | 2.972 | 1 | 0.0044 | 0.0070 | 0.0122 | 0.0178 | 0.0263 | 0.0349 | 61% |
| Bi–Cl | 2.981 | 1 | 0.0056 | 0.0125 | 0.0231 | 0.0342 | 0.0509 | 0.0677 | 18% |
| Bi–Cl | 3.002 | 1 | 0.0052 | 0.0115 | 0.0212 | 0.0313 | 0.0465 | 0.0618 | 28% |
| Bi–Cl | 3.061 | 1 | 0.0043 | 0.0065 | 0.0111 | 0.0161 | 0.0238 | 0.0315 | 63% |
| Bi–Cl | 3.065 | 1 | 0.0043 | 0.0069 | 0.0121 | 0.0176 | 0.0260 | 0.0345 | 48% |
| Bi–Cl | 3.071 | 1 | 0.0043 | 0.0069 | 0.0120 | 0.0175 | 0.0259 | 0.0343 | 48% |
| Bi–Cl | 3.079 | 1 | 0.0044 | 0.0067 | 0.0116 | 0.0169 | 0.0250 | 0.0332 | 60% |
| Bi–Cl | 3.092 | 1 | 0.0043 | 0.0070 | 0.0122 | 0.0178 | 0.0263 | 0.0349 | 49% |
| Bi–Cl | 3.094 | 1 | 0.0043 | 0.0071 | 0.0124 | 0.0181 | 0.0267 | 0.0355 | 50% |
| Bi–Cl | 3.102 | 1 | 0.0046 | 0.0083 | 0.0148 | 0.0217 | 0.0322 | 0.0428 | 43% |
| Bi–Cl | 3.105 | 1 | 0.0048 | 0.0085 | 0.0151 | 0.0221 | 0.0328 | 0.0436 | 44% |
| Bi–Cl | 3.112 | 1 | 0.0046 | 0.0070 | 0.0122 | 0.0177 | 0.0262 | 0.0348 | 61% |
| Bi–Cl | 3.113 | 1 | 0.0045 | 0.0079 | 0.0140 | 0.0204 | 0.0303 | 0.0402 | 51% |
| Bi–Cl | 3.124 | 1 | 0.0048 | 0.0082 | 0.0146 | 0.0213 | 0.0316 | 0.0419 | 47% |
| Bi–Cl | 3.128 | 1 | 0.0047 | 0.0073 | 0.0128 | 0.0187 | 0.0277 | 0.0367 | 59% |
| Bi–Cl | 3.140 | 1 | 0.0048 | 0.0080 | 0.0141 | 0.0205 | 0.0304 | 0.0404 | 56% |
| Bi–Cl | 3.153 | 1 | 0.0048 | 0.0080 | 0.0142 | 0.0207 | 0.0307 | 0.0408 | 53% |
| Bi–Cl | 3.153 | 1 | 0.0045 | 0.0070 | 0.0121 | 0.0176 | 0.0260 | 0.0345 | 61% |
| Bi–Cl | 3.159 | 1 | 0.0046 | 0.0074 | 0.0130 | 0.0189 | 0.0280 | 0.0372 | 59% |
| Bi–Cl | 3.160 | 1 | 0.0048 | 0.0081 | 0.0143 | 0.0209 | 0.0310 | 0.0411 | 52% |
| Bi–Cl | 3.161 | 1 | 0.0062 | 0.0145 | 0.0271 | 0.0401 | 0.0598 | 0.0796 | 26% |
| Bi–Cl | 3.169 | 1 | 0.0065 | 0.0155 | 0.0291 | 0.0431 | 0.0643 | 0.0856 | 22% |
| Bi–Cl | 3.176 | 1 | 0.0054 | 0.0095 | 0.0171 | 0.0251 | 0.0373 | 0.0495 | 58% |
| Bi–Cl | 3.177 | 1 | 0.0054 | 0.0097 | 0.0175 | 0.0256 | 0.0381 | 0.0506 | 57% |
| Bi–Cl | 3.178 | 1 | 0.0052 | 0.0091 | 0.0162 | 0.0238 | 0.0354 | 0.0470 | 50% |
| Bi–Cl | 3.185 | 1 | 0.0064 | 0.0152 | 0.0285 | 0.0423 | 0.0630 | 0.0839 | 24% |
| Bi–Cl | 3.215 | 1 | 0.0065 | 0.0163 | 0.0307 | 0.0455 | 0.0679 | 0.0904 | 19% |
| Bi–Cl | 3.218 | 1 | 0.0070 | 0.0176 | 0.0334 | 0.0495 | 0.0739 | 0.0984 | 27% |
| Bi–Cl | 3.246 | 1 | 0.0070 | 0.0181 | 0.0344 | 0.0510 | 0.0762 | 0.1014 | 24% |

Where a shell is narrow, a measurement sees its thermal σ² and the static variance of its lengths added together. By kind, and split at any gap of over 0.2 Å, these are:

| Pair | Contacts in the primitive cell | Mean length (Å) | Static variance (Å²) | Thermal σ² at 20 K (Å²) | At 300 K | Range of lengths (Å) | Range of σ² at 300 K |
| --- | --- | --- | --- | --- | --- | --- | --- |
| Zn–Cl | 16 | 2.301 | 0.0000 | 0.0028 | 0.0053 | 2.292 to 2.314 | 0.0050 to 0.0059 |
| Dy–Cl | 32 | 2.773 | 0.0056 | 0.0033 | 0.0097 | 2.650 to 2.879 | 0.0056 to 0.0146 |
| Bi–Cl from 2.50 Å | 24 | 2.573 | 0.0035 | 0.0024 | 0.0061 | 2.505 to 2.668 | 0.0038 to 0.0103 |
| Bi–Cl from 2.92 Å | 38 | 3.082 | 0.0091 | 0.0050 | 0.0251 | 2.917 to 3.246 | 0.0138 to 0.0510 |

#### Pair distribution

Every pair within 13.5 Å adds a Gaussian of variance σ² at its distance. With ρᵢⱼ(r) the pairs of two elements per Å and per atom, each counted from both of its atoms, ρ the atoms per Å³ and w an element's weight, G(r) = Σ wᵢ·wⱼ·ρᵢⱼ(r)/(⟨w⟩²·r) − 4πr·ρ. Here ρ = 1/26.347. For X-rays w is taken as the atomic number, and for neutrons it is the natural element's scattering length in pymatgen's table. At 300 K, in 1/Å²:

| r (Å) | X-rays | neutrons |
| --- | --- | --- |
| 1.20 | −0.57 | −0.57 |
| 1.30 | −0.62 | −0.62 |
| 1.40 | −0.67 | −0.67 |
| 1.50 | −0.72 | −0.72 |
| 1.60 | −0.76 | −0.76 |
| 1.70 | −0.81 | −0.81 |
| 1.80 | −0.86 | −0.86 |
| 1.90 | −0.91 | −0.91 |
| 2.00 | −0.95 | −0.95 |
| 2.10 | −0.98 | −0.98 |
| 2.20 | −0.76 | −0.76 |
| 2.30 | −0.37 | −0.35 |
| 2.40 | −0.51 | −0.66 |
| 2.50 | 0.88 | 0.05 |
| 2.60 | 1.21 | 0.72 |
| 2.70 | 0.98 | 1.13 |
| 2.80 | 0.74 | 0.99 |
| 2.90 | 0.46 | 0.39 |
| 3.00 | 0.32 | −0.04 |
| 3.10 | 0.27 | −0.04 |
| 3.20 | 0.06 | 0.37 |
| 3.30 | −0.16 | 1.07 |
| 3.40 | −0.36 | 1.41 |
| 3.50 | −0.56 | 1.23 |
| 3.60 | −0.63 | 0.99 |
| 3.70 | −0.10 | 0.93 |
| 3.80 | 1.45 | 1.08 |
| 3.90 | 1.74 | 0.71 |
| 4.00 | −0.14 | −0.36 |
| 4.10 | −1.34 | −1.12 |
| 4.20 | −1.57 | −1.43 |
| 4.30 | −1.36 | −1.48 |
| 4.40 | −0.68 | −1.28 |
| 4.50 | 0.24 | −0.86 |
| 4.60 | 0.81 | −0.42 |
| 4.70 | 0.91 | −0.12 |
| 4.80 | 0.75 | −0.06 |
| 4.90 | 0.31 | −0.26 |
| 5.00 | −0.18 | −0.38 |
| 5.10 | −0.38 | −0.09 |
| 5.20 | −0.44 | 0.29 |
| 5.30 | −0.55 | 0.27 |
| 5.40 | −0.71 | −0.12 |
| 5.50 | −0.76 | −0.52 |
| 5.60 | −0.56 | −0.64 |
| 5.70 | −0.11 | −0.47 |
| 5.80 | 0.39 | −0.09 |
| 5.90 | 0.73 | 0.44 |
| 6.00 | 0.86 | 1.03 |
| 6.10 | 0.75 | 1.34 |
| 6.20 | 0.45 | 1.19 |
| 6.30 | 0.17 | 0.90 |
| 6.40 | 0.03 | 0.75 |
| 6.50 | −0.10 | 0.57 |
| 6.60 | −0.36 | 0.24 |
| 6.70 | −0.62 | −0.14 |
| 6.80 | −0.71 | −0.39 |
| 6.90 | −0.61 | −0.47 |
| 7.00 | −0.44 | −0.43 |
| 7.10 | −0.19 | −0.38 |
| 7.20 | 0.05 | −0.47 |
| 7.30 | 0.17 | −0.67 |
| 7.40 | 0.23 | −0.77 |
| 7.50 | 0.30 | −0.66 |
| 7.60 | 0.63 | −0.35 |
| 7.70 | 1.19 | −0.01 |
| 7.80 | 1.31 | 0.10 |
| 7.90 | 0.96 | 0.04 |
| 8.00 | 0.73 | 0.09 |

#### Kinetic energies and isotopes

An atom's kinetic energy K is half of its share of every mode's energy, and its mean force constant is its mass times its mean square angular frequency. K exceeds the classical 3kT/2 by an amount that, when hot, goes as the force constant over the mass, so among one element's sites the stiffest draws the heavy isotopes most. Modes too soft to count elsewhere are given their classical energy here. For a nominal isotope one unit heavier than the element's mean mass m, whether or not it has one, ln β = (K/kT − 3/2)/(m + 1), to first order in the mass. For the first site below at 300 K that is (41.386/25.852 − 1.5)/(35.45 + 1) = 2.77×10⁻³. Between two phases at equilibrium the difference of their 1000 ln β is the vibrational part of the fractionation, per thousand. In the heaviest elements the nucleus's size matters more.

| Element | Atoms | Nearest neighbour (Å) | K at 20 K (meV) | K at 300 K | K at 600 K | Force constant (N/m) | 1000 ln β at 300 K | At 600 K |
| --- | --- | --- | --- | --- | --- | --- | --- | --- |
| Cl | 1 | 2.762 | 16.686 | 41.386 | 78.878 | 75 | 2.77 | 0.70 |
| Cl | 1 | 2.561 | 15.853 | 41.265 | 78.818 | 71 | 2.64 | 0.67 |
| Cl | 1 | 2.539 | 15.968 | 41.338 | 78.856 | 73 | 2.72 | 0.69 |
| Cl | 1 | 2.655 | 17.446 | 41.628 | 79.002 | 82 | 3.02 | 0.77 |
| Cl | 1 | 2.764 | 16.918 | 41.450 | 78.910 | 76 | 2.84 | 0.72 |
| Cl | 1 | 2.661 | 16.775 | 41.398 | 78.883 | 75 | 2.78 | 0.70 |
| Cl | 1 | 2.659 | 17.402 | 41.618 | 78.996 | 81 | 3.01 | 0.76 |
| Cl | 1 | 2.512 | 14.630 | 41.110 | 78.743 | 67 | 2.47 | 0.63 |
| Cl | 1 | 2.518 | 15.541 | 41.250 | 78.813 | 71 | 2.62 | 0.67 |
| Cl | 1 | 2.658 | 16.792 | 41.401 | 78.885 | 75 | 2.78 | 0.71 |
| Cl | 1 | 2.562 | 15.241 | 41.123 | 78.746 | 67 | 2.49 | 0.63 |
| Cl | 1 | 2.655 | 16.764 | 41.403 | 78.886 | 75 | 2.79 | 0.71 |
| Cl | 1 | 2.301 | 16.644 | 41.665 | 79.026 | 83 | 3.06 | 0.78 |
| Cl | 1 | 2.299 | 15.915 | 41.543 | 78.964 | 80 | 2.93 | 0.75 |
| Cl | 1 | 2.531 | 16.153 | 41.376 | 78.876 | 75 | 2.76 | 0.70 |
| Cl | 1 | 2.627 | 16.036 | 41.221 | 78.794 | 70 | 2.59 | 0.66 |
| Cl | 1 | 2.657 | 16.684 | 41.397 | 78.883 | 75 | 2.78 | 0.70 |
| Cl | 1 | 2.521 | 15.848 | 41.321 | 78.849 | 73 | 2.70 | 0.69 |
| Cl | 1 | 2.292 | 16.439 | 41.800 | 79.099 | 87 | 3.21 | 0.82 |
| Cl | 1 | 2.519 | 14.684 | 41.124 | 78.750 | 68 | 2.49 | 0.63 |
| Cl | 1 | 2.639 | 15.989 | 41.209 | 78.788 | 70 | 2.58 | 0.65 |
| Cl | 1 | 2.292 | 16.403 | 41.816 | 79.108 | 88 | 3.22 | 0.82 |
| Cl | 1 | 2.759 | 17.108 | 41.478 | 78.924 | 77 | 2.87 | 0.73 |
| Cl | 1 | 2.294 | 16.392 | 41.781 | 79.089 | 87 | 3.19 | 0.81 |
| Cl | 1 | 2.300 | 16.666 | 41.681 | 79.035 | 84 | 3.08 | 0.78 |
| Cl | 1 | 2.525 | 15.935 | 41.334 | 78.855 | 73 | 2.71 | 0.69 |
| Cl | 1 | 2.789 | 17.410 | 41.579 | 78.976 | 80 | 2.97 | 0.75 |
| Cl | 1 | 2.767 | 16.451 | 41.304 | 78.836 | 72 | 2.68 | 0.68 |
| Cl | 1 | 2.653 | 17.790 | 41.733 | 79.056 | 85 | 3.14 | 0.80 |
| Cl | 1 | 2.518 | 14.733 | 41.136 | 78.756 | 68 | 2.50 | 0.64 |
| Cl | 1 | 2.300 | 15.898 | 41.530 | 78.958 | 79 | 2.92 | 0.74 |
| Cl | 1 | 2.786 | 17.862 | 41.729 | 79.053 | 85 | 3.13 | 0.79 |
| Cl | 1 | 2.300 | 16.334 | 41.781 | 79.089 | 87 | 3.19 | 0.81 |
| Cl | 1 | 2.776 | 16.467 | 41.317 | 78.842 | 73 | 2.69 | 0.68 |
| Cl | 1 | 2.543 | 15.857 | 41.288 | 78.830 | 72 | 2.66 | 0.68 |
| Cl | 1 | 2.556 | 15.944 | 41.297 | 78.835 | 72 | 2.67 | 0.68 |
| Cl | 1 | 2.538 | 16.568 | 41.461 | 78.919 | 77 | 2.85 | 0.72 |
| Cl | 1 | 2.769 | 17.144 | 41.507 | 78.939 | 78 | 2.90 | 0.73 |
| Cl | 1 | 2.668 | 16.890 | 41.427 | 78.898 | 76 | 2.81 | 0.71 |
| Cl | 1 | 2.650 | 17.456 | 41.635 | 79.005 | 82 | 3.03 | 0.77 |
| Cl | 1 | 2.512 | 15.441 | 41.249 | 78.813 | 71 | 2.62 | 0.67 |
| Cl | 1 | 2.505 | 14.595 | 41.127 | 78.752 | 68 | 2.49 | 0.63 |
| Cl | 1 | 2.664 | 16.698 | 41.379 | 78.874 | 74 | 2.76 | 0.70 |
| Cl | 1 | 2.566 | 15.258 | 41.101 | 78.734 | 67 | 2.47 | 0.63 |
| Zn | 1 | 2.294 | 13.911 | 41.096 | 78.738 | 123 | 1.35 | 0.34 |
| Zn | 1 | 2.292 | 13.567 | 41.009 | 78.693 | 119 | 1.30 | 0.33 |
| Zn | 1 | 2.300 | 13.536 | 40.999 | 78.688 | 118 | 1.29 | 0.33 |
| Zn | 1 | 2.292 | 13.933 | 41.103 | 78.741 | 124 | 1.35 | 0.35 |
| Dy | 1 | 2.659 | 9.915 | 39.880 | 78.113 | 144 | 0.26 | 0.07 |
| Dy | 1 | 2.655 | 9.946 | 39.885 | 78.115 | 145 | 0.26 | 0.07 |
| Dy | 1 | 2.653 | 10.067 | 39.907 | 78.126 | 147 | 0.27 | 0.07 |
| Dy | 1 | 2.650 | 9.859 | 39.871 | 78.108 | 143 | 0.26 | 0.07 |
| Bi | 1 | 2.512 | 7.915 | 39.704 | 78.027 | 157 | 0.17 | 0.04 |
| Bi | 1 | 2.518 | 7.727 | 39.624 | 77.985 | 143 | 0.16 | 0.04 |
| Bi | 1 | 2.525 | 7.594 | 39.528 | 77.936 | 126 | 0.14 | 0.03 |
| Bi | 1 | 2.531 | 7.538 | 39.523 | 77.933 | 125 | 0.14 | 0.03 |
| Bi | 1 | 2.521 | 7.526 | 39.532 | 77.938 | 127 | 0.14 | 0.04 |
| Bi | 1 | 2.512 | 7.732 | 39.626 | 77.986 | 143 | 0.16 | 0.04 |
| Bi | 1 | 2.505 | 7.893 | 39.704 | 78.027 | 157 | 0.17 | 0.04 |
| Bi | 1 | 2.538 | 7.628 | 39.519 | 77.931 | 125 | 0.14 | 0.03 |

### Limits

As a test, six supercells were drawn from the harmonic phonons' own distribution of displacements, with zero-point motion. This is the rms force that the harmonic constants miss in them, as a share of the whole, at the first of 100, 300 and 600 K where it passes 40%. A large share need not shift an element's mean frequency much.

| T (K) | All atoms of ordering F2-176 | Cl | Bi | Dy | Zn |
| --- | --- | --- | --- | --- | --- |
| 600 | 47% | 47% | 52% | 42% | 40% |

| T (K) | All atoms of ordering F2-32 | Cl | Bi | Dy | Zn |
| --- | --- | --- | --- | --- | --- |
| 600 | 44% | 43% | 46% | 45% | 42% |

The motion is harmonic, so the peaks are symmetric. These values have no error bar of their own. For these phonons DFT's structure of ordering F2-176 was relaxed afresh in the learned potential, which changed it by 0.6% in volume and up to 0.39 Å in an atom's place. The phonons are those of the result, which can differ from the search's structure too. With the force constants interpolated between the supercell's own wave vectors, ordering F2-176 has imaginary modes down to 0.53i THz, which are left out of any sum that meets them. They may be artefacts of that interpolation. False softness tends to overstate the atoms' thermal motion, and makes other values that hang on the lowest modes less sure. For these phonons DFT's structure of ordering F2-32 was relaxed afresh in the learned potential, which changed it by 0.8% in volume and up to 0.39 Å in an atom's place. The phonons are those of the result, which can differ from the search's structure too. With the force constants interpolated between the supercell's own wave vectors, ordering F2-32 has imaginary modes down to 0.48i THz, which are left out of any sum that meets them. They may be artefacts of that interpolation. False softness tends to overstate the atoms' thermal motion, and makes other values that hang on the lowest modes less sure. In ordering F2-176 47% of the rms force at 600 K isn't harmonic, so its values at that temperature and above are rough. In ordering F2-32 44% of the rms force at 600 K isn't harmonic, so its values at that temperature and above are rough. No separate long-range electric term is added to the phonons, so the splitting of longitudinal from transverse optical modes is missing at Γ and rough near it. Neutrons are strongly absorbed by natural Dy, and that absorption is left out.

## Carrier masses

The bands are VASP's, in r²SCAN, with a Hubbard U where the polymorph has one.

### Carrier masses of DyZnBi2Cl11 (F2)

The values are means over the orderings F2-1 (3%), F2-176 (52%) and F2-32 (43%), by the shares that they stand for at 300 K. The other 2% of the polymorph is left out, and may differ. Each is treated as a perfect crystal, so the scattering by disorder among them is left out.

### Ordering F2-1

#### The bands

The cell, in Å, is the one relaxed in r²SCAN+rVV10, with 60 atoms. Tensors below are in its Cartesian frame, directions in square brackets are the nearest short multiples of its vectors, within 8°, and k-points are fractions of its reciprocal vectors.

```
    3.8284     0.0067     0.0090
   -0.0257    20.5720     0.2317
   -0.0229    -6.9483    19.8087
```

The density was found in r²SCAN without spin–orbit coupling, in VASP, with plane waves to 500 eV on a 7×2×2 mesh. rVV10, which serves the forces, is left out.

VASP printed these iterations, with the energy, its change and the residuals:

```
       N       E                     dE             d eps       ncg     rms          rms(c)
DAV:   1    -0.989721604731E+03   -0.98972E+03   -0.11560E+01 14190   0.154E+01    0.564E+00
DAV:   2    -0.989647409236E+03    0.74195E-01   -0.10568E+00 16815   0.907E+00    0.362E+00
DAV:   3    -0.989654064099E+03   -0.66549E-02   -0.11297E-01 16995   0.213E+00    0.816E-01
DAV:   4    -0.989655105001E+03   -0.10409E-02   -0.19690E-02 17490   0.858E-01    0.312E-01
DAV:   5    -0.989655129810E+03   -0.24809E-04   -0.34373E-03 16260   0.188E-01    0.162E-01
DAV:   6    -0.989655142934E+03   -0.13124E-04   -0.28282E-04  8430   0.959E-02    0.742E-02
DAV:   7    -0.989655099789E+03    0.43145E-04   -0.16211E-04  7830   0.823E-02    0.209E-02
DAV:   8    -0.989655087850E+03    0.11939E-04   -0.12693E-04  6840   0.879E-02    0.130E-02
DAV:   9    -0.989655079411E+03    0.84384E-05   -0.11493E-04  6765   0.675E-02
   1 F= -.98965508E+03 E0= -.98965508E+03  d E =-.466543-122
```

Transport needs the bands' slopes within a few kT of each edge, which a uniform mesh smooths over where a valley is narrow. So the levels were found on a 10×2×2 mesh, and its spacing was then halved, up to three times, wherever a band bends sharply near an edge. That gave 134 distinct k-points, 24 of them on the uniform mesh. 54 valence and 16 conduction bands come within 1.2 eV of the edges, and BoltzTraP2 fitted each by a Fourier series that reaches 147 Å in real space. The density, the levels and the fit took 12197 s on 60 CPUs (Intel Xeon).

These are the levels in eV that VASP returned at those k-points, beginning with the nearest to either edge. V1 is the highest valence level and C1 the lowest conduction level.

| k | V3 | V2 | V1 | C1 | C2 | C3 |
| --- | --- | --- | --- | --- | --- | --- |
| (0, 0.5, 0) | 0.3933 | 0.4165 | 0.5715 | 3.9584 | 4.1216 | 4.2510 |
| (0, 0.25, 0.375) | 0.3892 | 0.4110 | 0.5932 | 3.9685 | 4.0813 | 4.3104 |
| (0, 0.375, 0) | 0.3939 | 0.4115 | 0.5742 | 3.9586 | 4.1222 | 4.2504 |
| (0, 0.5, 0.5) | 0.3873 | 0.4164 | 0.5931 | 3.9705 | 4.0729 | 4.3234 |
| (0, 0.375, 0.5) | 0.3874 | 0.4163 | 0.5928 | 3.9706 | 4.0734 | 4.3229 |
| (0, 0.25, 0) | 0.3948 | 0.4006 | 0.5802 | 3.9590 | 4.1235 | 4.2489 |
| (0, 0.125, 0.375) | 0.3924 | 0.4108 | 0.5926 | 3.9689 | 4.0823 | 4.3093 |
| (0, 0.125, 0) | 0.3911 | 0.3959 | 0.5856 | 3.9593 | 4.1248 | 4.2474 |
| (0, 0.375, 0.375) | 0.3861 | 0.4134 | 0.5923 | 3.9683 | 4.0799 | 4.3118 |
| (0, 0, 0) | 0.3885 | 0.3958 | 0.5877 | 3.9595 | 4.1253 | 4.2467 |
| (0, 0.25, 0.5) | 0.3900 | 0.4157 | 0.5922 | 3.9708 | 4.0746 | 4.3216 |
| (0, 0.375, 0.125) | 0.3911 | 0.4105 | 0.5795 | 3.9599 | 4.1138 | 4.2615 |
| (0, 0.5, 0.125) | 0.3911 | 0.4171 | 0.5750 | 3.9599 | 4.1129 | 4.2625 |
| (0.025, 0.25, 0.375) | 0.3880 | 0.4099 | 0.5918 | 3.9838 | 4.0953 | 4.3224 |
| (0.025, −0.25, −0.375) | 0.3879 | 0.4100 | 0.5918 | 3.9839 | 4.0953 | 4.3218 |
| (0.025, 0.5, 0.5) | 0.3847 | 0.4151 | 0.5917 | 3.9858 | 4.0871 | 4.3351 |
| (0, 0.125, 0.5) | 0.3933 | 0.4151 | 0.5916 | 3.9711 | 4.0758 | 4.3205 |
| (0, 0.25, 0.125) | 0.3905 | 0.4038 | 0.5850 | 3.9602 | 4.1152 | 4.2600 |
| (0, 0.375, −0.125) | 0.3917 | 0.4168 | 0.5747 | 3.9602 | 4.1130 | 4.2622 |
| (0, 0, 0.5) | 0.3947 | 0.4147 | 0.5914 | 3.9712 | 4.0763 | 4.3200 |
| (0.025, 0.125, 0.375) | 0.3913 | 0.4097 | 0.5914 | 3.9841 | 4.0963 | 4.3213 |
| (0.025, 0.375, 0.5) | 0.3852 | 0.4149 | 0.5914 | 3.9859 | 4.0876 | 4.3346 |
| (0.025, −0.375, 0.5) | 0.3853 | 0.4150 | 0.5914 | 3.9859 | 4.0876 | 4.3346 |
| (0, 0.125, 0.25) | 0.3894 | 0.4060 | 0.5913 | 3.9644 | 4.0982 | 4.2843 |
| (0.025, −0.125, −0.375) | 0.3911 | 0.4099 | 0.5913 | 3.9843 | 4.0963 | 4.3207 |
| (0, 0.25, −0.125) | 0.3922 | 0.4086 | 0.5788 | 3.9606 | 4.1141 | 4.2610 |
| (0, 0.125, 0.125) | 0.3887 | 0.4008 | 0.5884 | 3.9607 | 4.1163 | 4.2587 |
| (0.025, 0.25, 0.5) | 0.3884 | 0.4145 | 0.5909 | 3.9861 | 4.0887 | 4.3334 |
| (0.025, −0.25, 0.5) | 0.3885 | 0.4146 | 0.5909 | 3.9861 | 4.0887 | 4.3334 |
| (0, 0, 0.125) | 0.3884 | 0.3995 | 0.5882 | 3.9609 | 4.1164 | 4.2585 |
| (0, 0.125, −0.125) | 0.3908 | 0.4007 | 0.5844 | 3.9609 | 4.1155 | 4.2594 |
| (0, 0, 0.375) | 0.3931 | 0.4126 | 0.5908 | 3.9691 | 4.0825 | 4.3091 |
| (0.025, 0.375, 0.375) | 0.3836 | 0.4121 | 0.5908 | 3.9836 | 4.0941 | 4.3238 |
| (0.025, −0.375, −0.375) | 0.3836 | 0.4122 | 0.5908 | 3.9837 | 4.0941 | 4.3232 |
| (0.025, 0.125, 0.5) | 0.3919 | 0.4140 | 0.5905 | 3.9864 | 4.0899 | 4.3322 |
| (0.025, −0.125, 0.5) | 0.3919 | 0.4141 | 0.5904 | 3.9864 | 4.0899 | 4.3322 |
| (0, 0.25, 0.25) | 0.3883 | 0.4074 | 0.5903 | 3.9640 | 4.0972 | 4.2854 |
| (0, 0.5, 0.375) | 0.3874 | 0.4168 | 0.5903 | 3.9684 | 4.0791 | 4.3126 |
| (0.025, 0, 0.5) | 0.3933 | 0.4137 | 0.5903 | 3.9865 | 4.0903 | 4.3317 |
| (0.025, 0.125, 0.25) | 0.3885 | 0.4048 | 0.5899 | 3.9797 | 4.1121 | 4.2964 |
| (0.025, −0.125, −0.25) | 0.3882 | 0.4050 | 0.5899 | 3.9799 | 4.1121 | 4.2956 |
| (0.025, 0, 0.375) | 0.3919 | 0.4116 | 0.5897 | 3.9844 | 4.0965 | 4.3211 |
| (0.025, 0, −0.375) | 0.3917 | 0.4117 | 0.5896 | 3.9845 | 4.0965 | 4.3206 |
| (0, 0, 0.25) | 0.3900 | 0.4067 | 0.5895 | 3.9647 | 4.0982 | 4.2842 |
| (0.025, 0.25, 0.25) | 0.3872 | 0.4062 | 0.5889 | 3.9793 | 4.1111 | 4.2975 |
| (0.025, 0.5, 0.375) | 0.3850 | 0.4154 | 0.5889 | 3.9836 | 4.0933 | 4.3246 |
| (0.025, 0.5, −0.375) | 0.3848 | 0.4154 | 0.5889 | 3.9838 | 4.0934 | 4.3240 |
| (0.025, −0.25, −0.25) | 0.3869 | 0.4063 | 0.5888 | 3.9795 | 4.1112 | 4.2967 |
| (0, 0.125, −0.375) | 0.3917 | 0.4159 | 0.5887 | 3.9692 | 4.0817 | 4.3100 |
| (0, 0.375, −0.375) | 0.3879 | 0.4192 | 0.5883 | 3.9686 | 4.0793 | 4.3124 |
| (0.025, 0, 0.25) | 0.3890 | 0.4056 | 0.5882 | 3.9800 | 4.1121 | 4.2963 |
| (0.025, 0, −0.25) | 0.3887 | 0.4059 | 0.5882 | 3.9802 | 4.1122 | 4.2955 |
| (0, 0.5, 0.25) | 0.3884 | 0.4174 | 0.5830 | 3.9638 | 4.0949 | 4.2879 |
| (0, 0.375, 0.25) | 0.3877 | 0.4117 | 0.5870 | 3.9638 | 4.0958 | 4.2869 |
| (0, 0.25, −0.375) | 0.3894 | 0.4189 | 0.5876 | 3.9690 | 4.0804 | 4.3113 |
| (0.025, 0.125, −0.375) | 0.3900 | 0.4148 | 0.5876 | 3.9846 | 4.0957 | 4.3214 |
| (0.025, −0.125, 0.375) | 0.3903 | 0.4148 | 0.5876 | 3.9844 | 4.0957 | 4.3219 |
| (0, 0.375, −0.25) | 0.3889 | 0.4200 | 0.5808 | 3.9642 | 4.0949 | 4.2878 |
| (0.05, 0.5, 0.5) | 0.3778 | 0.4109 | 0.5873 | 4.0303 | 4.1285 | 4.3689 |
| (0, 0.25, −0.25) | 0.3897 | 0.4169 | 0.5820 | 3.9646 | 4.0959 | 4.2866 |
| (0.05, 0.25, 0.5) | 0.3838 | 0.4105 | 0.5871 | 4.0307 | 4.1298 | 4.3673 |
| (0.025, 0.375, −0.375) | 0.3856 | 0.4178 | 0.5871 | 3.9840 | 4.0935 | 4.3238 |
| (0.05, −0.25, 0.5) | 0.3839 | 0.4108 | 0.5870 | 4.0307 | 4.1298 | 4.3673 |
| (0.025, −0.375, 0.375) | 0.3858 | 0.4179 | 0.5870 | 3.9839 | 4.0935 | 4.3244 |
| (0, 0.125, −0.25) | 0.3903 | 0.4106 | 0.5857 | 3.9648 | 4.0973 | 4.2852 |
| (0.05, 0, 0.5) | 0.3889 | 0.4102 | 0.5869 | 4.0310 | 4.1310 | 4.3657 |
| (0.025, 0.125, 0.125) | 0.3877 | 0.3994 | 0.5869 | 3.9760 | 4.1301 | 4.2707 |
| (0.025, −0.125, −0.125) | 0.3875 | 0.3995 | 0.5869 | 3.9762 | 4.1302 | 4.2702 |
| (0.025, 0, 0.125) | 0.3875 | 0.3981 | 0.5868 | 3.9763 | 4.1302 | 4.2705 |
| (0.025, 0, −0.125) | 0.3872 | 0.3983 | 0.5867 | 3.9764 | 4.1303 | 4.2699 |
| (0.025, 0.25, −0.375) | 0.3875 | 0.4175 | 0.5865 | 3.9844 | 4.0945 | 4.3227 |
| (0.025, −0.25, 0.375) | 0.3877 | 0.4176 | 0.5865 | 3.9842 | 4.0945 | 4.3233 |
| (0.025, 0, 0) | 0.3876 | 0.3940 | 0.5862 | 3.9749 | 4.1392 | 4.2584 |
| (0.025, 0.375, 0.25) | 0.3860 | 0.4104 | 0.5856 | 3.9791 | 4.1099 | 4.2989 |
| (0.025, −0.375, −0.25) | 0.3858 | 0.4104 | 0.5856 | 3.9792 | 4.1100 | 4.2982 |
| (0.025, 0.125, −0.25) | 0.3884 | 0.4097 | 0.5846 | 3.9803 | 4.1113 | 4.2965 |
| (0.025, −0.125, 0.25) | 0.3887 | 0.4096 | 0.5846 | 3.9801 | 4.1112 | 4.2972 |
| (0.05, 0.25, 0.25) | 0.3834 | 0.4024 | 0.5844 | 4.0241 | 4.1516 | 4.3318 |
| (0.05, −0.25, −0.25) | 0.3830 | 0.4027 | 0.5844 | 4.0244 | 4.1518 | 4.3303 |
| (0.05, 0, 0.25) | 0.3850 | 0.4022 | 0.5843 | 4.0247 | 4.1523 | 4.3307 |
| (0.05, 0, −0.25) | 0.3843 | 0.4027 | 0.5842 | 4.0250 | 4.1526 | 4.3291 |
| (0.025, 0.125, 0) | 0.3900 | 0.3943 | 0.5842 | 3.9748 | 4.1387 | 4.2590 |
| (0.025, −0.125, 0) | 0.3900 | 0.3942 | 0.5842 | 3.9748 | 4.1387 | 4.2590 |
| (0.025, 0.25, 0.125) | 0.3893 | 0.4023 | 0.5836 | 3.9756 | 4.1290 | 4.2719 |
| (0.025, −0.25, −0.125) | 0.3891 | 0.4024 | 0.5836 | 3.9758 | 4.1292 | 4.2714 |
| (0.025, −0.125, 0.125) | 0.3891 | 0.3997 | 0.5832 | 3.9763 | 4.1293 | 4.2714 |
| (0.025, 0.125, −0.125) | 0.3888 | 0.3999 | 0.5831 | 3.9764 | 4.1295 | 4.2708 |
| (0.025, 0.5, 0.25) | 0.3862 | 0.4159 | 0.5818 | 3.9791 | 4.1090 | 4.2998 |
| (0.025, 0.5, −0.25) | 0.3861 | 0.4158 | 0.5818 | 3.9793 | 4.1091 | 4.2991 |
| (0.05, 0, 0) | 0.3839 | 0.3885 | 0.5817 | 4.0198 | 4.1794 | 4.2923 |
| (0.025, 0.25, −0.25) | 0.3875 | 0.4156 | 0.5810 | 3.9800 | 4.1100 | 4.2979 |
| (0.025, −0.25, 0.25) | 0.3877 | 0.4156 | 0.5810 | 3.9798 | 4.1099 | 4.2986 |
| (0.025, 0.375, −0.25) | 0.3867 | 0.4184 | 0.5798 | 3.9796 | 4.1091 | 4.2990 |
| (0.025, −0.375, 0.25) | 0.3868 | 0.4185 | 0.5798 | 3.9794 | 4.1090 | 4.2997 |
| (0.025, 0.25, 0) | 0.3936 | 0.3988 | 0.5790 | 3.9744 | 4.1375 | 4.2604 |
| (0.025, −0.25, 0) | 0.3935 | 0.3989 | 0.5790 | 3.9744 | 4.1375 | 4.2604 |
| (0.025, 0.375, 0.125) | 0.3898 | 0.4089 | 0.5783 | 3.9753 | 4.1277 | 4.2734 |
| (0.025, −0.375, −0.125) | 0.3897 | 0.4088 | 0.5783 | 3.9755 | 4.1279 | 4.2728 |
| (0.05, 0.5, 0.25) | 0.3801 | 0.4113 | 0.5782 | 4.0239 | 4.1499 | 4.3338 |
| (0.05, 0.5, −0.25) | 0.3801 | 0.4111 | 0.5782 | 4.0242 | 4.1502 | 4.3323 |
| (0.05, 0.25, −0.25) | 0.3812 | 0.4112 | 0.5780 | 4.0248 | 4.1509 | 4.3311 |
| (0.05, −0.25, 0.25) | 0.3815 | 0.4114 | 0.5780 | 4.0245 | 4.1506 | 4.3327 |
| (0.025, 0.5, 0) | 0.3924 | 0.4142 | 0.5706 | 3.9739 | 4.1358 | 4.2624 |
| (0.025, 0.25, −0.125) | 0.3902 | 0.4074 | 0.5778 | 3.9761 | 4.1282 | 4.2723 |
| (0.025, −0.25, 0.125) | 0.3902 | 0.4074 | 0.5778 | 3.9760 | 4.1280 | 4.2728 |
| (0.025, 0.375, 0) | 0.3929 | 0.4094 | 0.5732 | 3.9741 | 4.1363 | 4.2618 |
| (0.025, −0.375, 0) | 0.3928 | 0.4094 | 0.5732 | 3.9741 | 4.1363 | 4.2618 |
| (0.025, 0.5, 0.125) | 0.3897 | 0.4153 | 0.5741 | 3.9753 | 4.1269 | 4.2742 |
| (0.025, 0.5, −0.125) | 0.3897 | 0.4151 | 0.5741 | 3.9754 | 4.1271 | 4.2737 |
| (0.025, −0.375, 0.125) | 0.3900 | 0.4150 | 0.5738 | 3.9756 | 4.1270 | 4.2740 |
| (0.025, 0.375, −0.125) | 0.3900 | 0.4149 | 0.5738 | 3.9757 | 4.1272 | 4.2735 |
| (0.05, 0.25, 0) | 0.3896 | 0.3934 | 0.5753 | 4.0194 | 4.1781 | 4.2940 |
| (0.05, −0.25, 0) | 0.3893 | 0.3934 | 0.5753 | 4.0194 | 4.1781 | 4.2940 |
| (0.1, 0, 0.5) | 0.3699 | 0.3908 | 0.5723 | 4.1902 | 4.2756 | 4.4840 |
| (0.1, 0.5, 0.5) | 0.3606 | 0.3921 | 0.5698 | 4.1895 | 4.2752 | 4.4868 |
| (0.05, 0.5, 0) | 0.3892 | 0.4075 | 0.5680 | 4.0190 | 4.1768 | 4.2956 |
| (0.1, 0, 0) | 0.3654 | 0.3678 | 0.5642 | 4.1805 | 4.3221 | 4.4113 |
| (0.1, 0.5, 0) | 0.3741 | 0.3852 | 0.5566 | 4.1802 | 4.3216 | 4.4123 |
| (0.2, 0, 0.5) | 0.3287 | 0.3556 | 0.5069 | 4.6014 | 4.6366 | 4.7303 |
| (0.2, 0.5, 0.5) | 0.3408 | 0.3512 | 0.5069 | 4.6018 | 4.6370 | 4.7313 |
| (0.2, 0, 0) | 0.3459 | 0.3539 | 0.5062 | 4.5950 | 4.6661 | 4.6734 |
| (0.2, 0.5, 0) | 0.3433 | 0.3578 | 0.5050 | 4.5954 | 4.6655 | 4.6720 |
| (0.3, 0.5, 0) | 0.3366 | 0.3459 | 0.4174 | 4.7567 | 4.7648 | 4.8386 |
| (0.3, 0.5, 0.5) | 0.3391 | 0.3625 | 0.4109 | 4.7559 | 4.7790 | 4.8318 |
| (0.3, 0, 0) | 0.3386 | 0.3494 | 0.4103 | 4.7556 | 4.7634 | 4.8382 |
| (0.3, 0, 0.5) | 0.3362 | 0.3545 | 0.4022 | 4.7552 | 4.7788 | 4.8330 |
| (0.4, 0, 0) | 0.2679 | 0.3012 | 0.3148 | 4.7497 | 4.8159 | 4.8684 |
| (0.4, 0.5, 0.5) | 0.2592 | 0.2818 | 0.3130 | 4.7522 | 4.8104 | 4.8740 |
| (0.4, 0.5, 0) | 0.2568 | 0.3009 | 0.3115 | 4.7482 | 4.8180 | 4.8696 |
| (0.4, 0, 0.5) | 0.2606 | 0.2990 | 0.3020 | 4.7533 | 4.8087 | 4.8749 |
| (0.5, 0.5, 0) | 0.2075 | 0.2764 | 0.2793 | 4.7791 | 4.7949 | 4.8995 |
| (0.5, 0.5, 0.5) | 0.2217 | 0.2726 | 0.2759 | 4.7830 | 4.7980 | 4.8766 |
| (0.5, 0, 0) | 0.2051 | 0.2722 | 0.2753 | 4.7795 | 4.7955 | 4.9002 |
| (0.5, 0, 0.5) | 0.2218 | 0.2673 | 0.2705 | 4.7828 | 4.7980 | 4.8766 |

BoltzTraP2 returned 0.5933 eV for the valence band's top and 3.9584 eV for the conduction band's bottom. Their difference is a gap of 3.365 eV, against 3.337 eV in the run that relaxed the cell, which had rVV10 and other settings. The gap is left as it is, with no hybrid's correction.

A series can swing between its points, so 24 further k-points beside the edges were calculated and kept out of the fit:

| k | V1 calculated | V1 fitted | C1 calculated | C1 fitted |
| --- | --- | --- | --- | --- |
| (0.003, −0.035, −0.022) | 0.5876 | 0.5876 | 3.9597 | 3.9597 |
| (−0.016, −0.026, 0.056) | 0.5869 | 0.5869 | 3.9659 | 3.9659 |
| (−0.01, 0.096, −0.141) | 0.5854 | 0.5854 | 3.9637 | 3.9637 |
| (−0.041, 0.176, 0.114) | 0.5831 | 0.5830 | 4.0012 | 4.0012 |
| (0.003, −0.035, 0.479) | 0.5912 | 0.5913 | 3.9713 | 3.9713 |
| (−0.016, −0.026, −0.444) | 0.5910 | 0.5911 | 3.9768 | 3.9768 |
| (−0.01, 0.096, 0.359) | 0.5920 | 0.5920 | 3.9708 | 3.9708 |
| (−0.041, 0.176, −0.387) | 0.5856 | 0.5856 | 4.0098 | 4.0098 |
| (0.003, 0.464, −0.022) | 0.5717 | 0.5717 | 3.9587 | 3.9587 |
| (−0.016, 0.474, 0.056) | 0.5723 | 0.5723 | 3.9649 | 3.9649 |
| (−0.01, −0.404, −0.141) | 0.5790 | 0.5790 | 3.9626 | 3.9626 |
| (−0.041, −0.323, 0.114) | 0.5733 | 0.5735 | 4.0010 | 4.0010 |
| (0.003, 0.464, 0.479) | 0.5931 | 0.5931 | 3.9706 | 3.9706 |
| (−0.016, 0.474, −0.444) | 0.5917 | 0.5917 | 3.9761 | 3.9761 |
| (−0.01, −0.404, 0.359) | 0.5876 | 0.5876 | 3.9704 | 3.9704 |
| (−0.041, −0.323, −0.387) | 0.5892 | 0.5890 | 4.0092 | 4.0092 |
| (0.103, −0.035, −0.022) | 0.5629 | 0.5629 | 4.1920 | 4.1922 |
| (0.084, −0.026, 0.056) | 0.5709 | 0.5707 | 4.1221 | 4.1217 |
| (0.09, 0.096, −0.141) | 0.5685 | 0.5686 | 4.1453 | 4.1452 |
| (0.059, 0.176, 0.114) | 0.5788 | 0.5785 | 4.0435 | 4.0434 |
| (0.103, −0.035, 0.479) | 0.5710 | 0.5709 | 4.2015 | 4.2016 |
| (0.084, −0.026, −0.444) | 0.5780 | 0.5781 | 4.1319 | 4.1314 |
| (0.09, 0.096, 0.359) | 0.5750 | 0.5749 | 4.1512 | 4.1513 |
| (0.059, 0.176, −0.387) | 0.5824 | 0.5825 | 4.0522 | 4.0521 |

Over all the bands, weighted by how near each level is to its edge, the root mean square miss is 0.8 meV. The series doesn't overshoot the calculated edges.

#### Valleys and band edges

A valley is a minimum of a band's distance from the gap. Minima with a barrier of under 15 meV between them count as one valley, which is placed at a point of symmetry if it holds one, and its depth is that of its lowest point. These lie within 0.3 eV of their edge. Copies are those that symmetry makes, less any that are joined in that way, and more copies or bands hold more carriers at the same energy.

| Carriers | k | Depth (eV) | Copies | Bands |
| --- | --- | --- | --- | --- |
| holes | (0, 0.5, 0.5) | 0.000 | 1 | 1 |
| holes | (0, 0.5, 0) | 0.173 | 1 | 1 |
| holes | (0, 0.5, 0.5) | 0.209 | 1 | 1 |
| holes | (0, 0.5, 0) | 0.230 | 1 | 2 |
| holes | (0, 0, 0) | 0.249 | 1 | 2 |
| holes | (0, 0.5, 0.5) | 0.255 | 1 | 1 |
| electrons | (0, 0.5, 0) | 0.000 | 1 | 1 |
| electrons | (0, 0.5, 0.5) | 0.115 | 1 | 1 |
| electrons | (0, 0, 0) | 0.288 | 1 | 1 |

The highest valence band is 0.32 eV wide among the calculated points, and the lowest conduction band 0.82 eV.

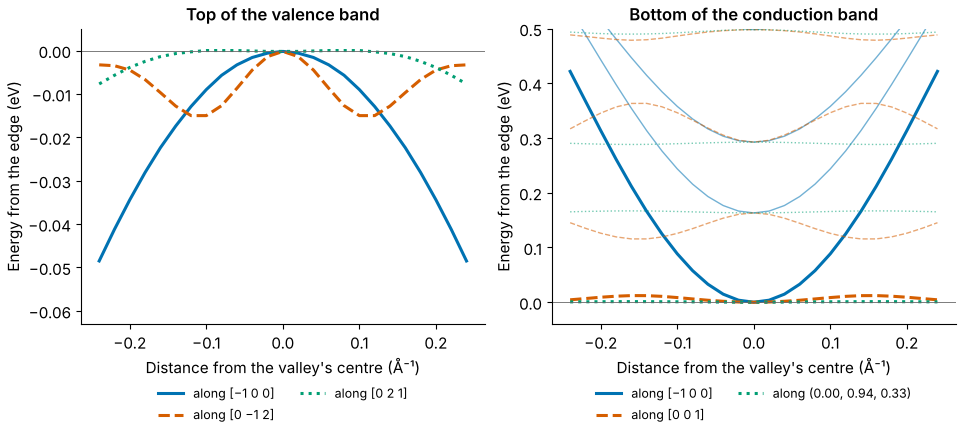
The interpolated bands of ordering F2-1 of DyZnBi2Cl11 (F2) near each edge, in r²SCAN, along the three principal axes of that side's conductivity. Thick lines are the band at the edge, and thin ones any of the next three that come into view. The two panels have their own scales.

The band at the holes' edge, in eV from that edge, through k = (0, 0.5, 0.5):

| Distance (Å⁻¹) | Along [−1 0 0] | Along [0 −1 2] | Along [0 2 1] |
| --- | --- | --- | --- |
| −0.24 | −0.0485 | −0.0033 | −0.0077 |
| −0.22 | −0.0412 | −0.0035 | −0.0057 |
| −0.20 | −0.0344 | −0.0045 | −0.0039 |
| −0.18 | −0.0281 | −0.0067 | −0.0025 |
| −0.16 | −0.0224 | −0.0097 | −0.0014 |
| −0.14 | −0.0174 | −0.0128 | −0.0007 |
| −0.12 | −0.0129 | −0.0150 | −0.0003 |
| −0.10 | −0.0090 | −0.0150 | 0.0000 |
| −0.08 | −0.0057 | −0.0127 | 0.0000 |
| −0.06 | −0.0033 | −0.0087 | 0.0000 |
| −0.04 | −0.0016 | −0.0045 | −0.0001 |
| −0.02 | −0.0006 | −0.0014 | −0.0002 |
| 0.00 | −0.0002 | −0.0002 | −0.0002 |
| 0.02 | −0.0006 | −0.0014 | −0.0002 |
| 0.04 | −0.0016 | −0.0045 | −0.0001 |
| 0.06 | −0.0033 | −0.0087 | 0.0000 |
| 0.08 | −0.0057 | −0.0127 | 0.0000 |
| 0.10 | −0.0090 | −0.0150 | 0.0000 |
| 0.12 | −0.0129 | −0.0150 | −0.0003 |
| 0.14 | −0.0174 | −0.0128 | −0.0007 |
| 0.16 | −0.0224 | −0.0097 | −0.0014 |
| 0.18 | −0.0281 | −0.0067 | −0.0025 |
| 0.20 | −0.0344 | −0.0045 | −0.0039 |
| 0.22 | −0.0412 | −0.0035 | −0.0057 |
| 0.24 | −0.0485 | −0.0033 | −0.0077 |

Its rise is its mean move away from the gap at ±0.04 Å⁻¹, and a parabola has m/mₑ = 3.81 eV Å² × k² over that rise. These masses are the fitted series' at this one point, and the next section's average over all the warm carriers.

| Along | Rise (meV) | Mass (mₑ) |
| --- | --- | --- |
| [−1 0 0] | 1.40 | 4.4 |
| [0 −1 2] | 4.30 | 1.4 |
| [0 2 1] | −0.10 | flat |

The band at the electrons' edge, in eV from that edge, through k = (0, 0.5, 0):

| Distance (Å⁻¹) | Along [−1 0 0] | Along [0 0 1] | Along (0.00, 0.94, 0.33) |
| --- | --- | --- | --- |
| −0.24 | 0.4219 | 0.0044 | 0.0006 |
| −0.22 | 0.3676 | 0.0067 | 0.0008 |
| −0.20 | 0.3137 | 0.0091 | 0.0009 |
| −0.18 | 0.2614 | 0.0110 | 0.0010 |
| −0.16 | 0.2119 | 0.0121 | 0.0011 |
| −0.14 | 0.1661 | 0.0120 | 0.0010 |
| −0.12 | 0.1248 | 0.0107 | 0.0009 |
| −0.10 | 0.0885 | 0.0085 | 0.0008 |
| −0.08 | 0.0577 | 0.0060 | 0.0006 |
| −0.06 | 0.0329 | 0.0036 | 0.0004 |
| −0.04 | 0.0147 | 0.0017 | 0.0002 |
| −0.02 | 0.0037 | 0.0004 | 0.0000 |
| 0.00 | 0.0000 | 0.0000 | 0.0000 |
| 0.02 | 0.0037 | 0.0004 | 0.0000 |
| 0.04 | 0.0147 | 0.0017 | 0.0002 |
| 0.06 | 0.0329 | 0.0036 | 0.0004 |
| 0.08 | 0.0577 | 0.0060 | 0.0006 |
| 0.10 | 0.0885 | 0.0085 | 0.0008 |
| 0.12 | 0.1248 | 0.0107 | 0.0009 |
| 0.14 | 0.1661 | 0.0120 | 0.0010 |
| 0.16 | 0.2119 | 0.0121 | 0.0011 |
| 0.18 | 0.2614 | 0.0110 | 0.0010 |
| 0.20 | 0.3137 | 0.0091 | 0.0009 |
| 0.22 | 0.3676 | 0.0067 | 0.0008 |
| 0.24 | 0.4219 | 0.0044 | 0.0006 |

Its rises and masses are found in the same way.

| Along | Rise (meV) | Mass (mₑ) |
| --- | --- | --- |
| [−1 0 0] | 14.70 | 0.41 |
| [0 0 1] | 1.70 | 3.6 |
| (0.00, 0.94, 0.33) | 0.20 | flat |

#### Effective masses

The mass that counts for conduction averages over every valley and band that the carriers occupy. With one time τ between collisions, σ = ne²τ/m, so the calculated σ/τ and n give the tensor 1/m without any knowledge of τ.

For holes at 300 K, BoltzTraP2 returned these densities and conductivities, with σ/τ in 10¹⁶ S/(m s):

| Fermi level into the band (eV) | Holes per cm³ | xx | xy | xz | yy | yz | zz |
| --- | --- | --- | --- | --- | --- | --- | --- |
| −0.250 | 1.25×10¹⁶ | 0.0070 | 0.0000 | 0.0000 | 0.0010 | −0.0007 | 0.0013 |
| −0.230 | 2.71×10¹⁶ | 0.0151 | 0.0000 | 0.0000 | 0.0021 | −0.0016 | 0.0028 |
| −0.210 | 5.87×10¹⁶ | 0.0328 | 0.0001 | 0.0001 | 0.0045 | −0.0035 | 0.0061 |
| −0.190 | 1.27×10¹⁷ | 0.0711 | 0.0001 | 0.0001 | 0.0097 | −0.0076 | 0.0133 |
| −0.170 | 2.75×10¹⁷ | 0.1541 | 0.0003 | 0.0003 | 0.0211 | −0.0164 | 0.0288 |
| −0.150 | 5.96×10¹⁷ | 0.3337 | 0.0007 | 0.0007 | 0.0456 | −0.0355 | 0.0624 |
| −0.130 | 1.29×10¹⁸ | 0.7219 | 0.0014 | 0.0015 | 0.0985 | −0.0767 | 0.1347 |
| −0.110 | 2.79×10¹⁸ | 1.5579 | 0.0031 | 0.0032 | 0.2116 | −0.1646 | 0.2892 |
| −0.090 | 5.98×10¹⁸ | 3.3450 | 0.0067 | 0.0068 | 0.4498 | −0.3497 | 0.6147 |
| −0.070 | 1.27×10¹⁹ | 7.1063 | 0.0141 | 0.0146 | 0.9350 | −0.7263 | 1.2780 |
| −0.050 | 2.65×10¹⁹ | 14.7727 | 0.0292 | 0.0305 | 1.8574 | −1.4401 | 2.5395 |
| −0.030 | 5.29×10¹⁹ | 29.4621 | 0.0575 | 0.0614 | 3.3804 | −2.6117 | 4.6270 |
| −0.010 | 9.87×10¹⁹ | 54.7432 | 0.1046 | 0.1161 | 5.2864 | −4.0614 | 7.2624 |

Between those rows, the 1.0×10¹⁷ holes per cm³ of a net doping of 10¹⁷ have this σ/τ, in the same unit:

```
    0.055949     0.000112     0.000114
    0.000112     0.007665    -0.005965
    0.000114    -0.005965     0.010475
```

Dividing by ne²/mₑ = 0.2818, also in that unit, gives 1/m in 1/mₑ:

```
    0.19854     0.00040     0.00041
    0.00040     0.02720    -0.02117
    0.00041    -0.02117     0.03717
```

Its principal masses are 5.0 along [1 0 0], 19 along [0 −1 2] and over 30 along [0 2 1]. The conductivity mass of grains side by side is their harmonic mean, 11.4 mₑ. The Fermi level lies 0.196 eV from the edge, inside the gap, where one parabolic band of free electrons would hold 1.27×10¹⁶ per cm³. The density-of-states mass is therefore (1.00×10¹⁷/1.27×10¹⁶)^(2/3) = 3.96 mₑ.

With four different tenths of the k-points left out of the fit, though never the two at the edges, the conductivity mass is 11.41, 11.46, 11.40 and 11.42. Its largest change, 0.053 mₑ, is taken as the error from the sampling.

For electrons at 300 K, BoltzTraP2 returned these densities and conductivities, with σ/τ in 10¹⁶ S/(m s):

| Fermi level into the band (eV) | Electrons per cm³ | xx | xy | xz | yy | yz | zz |
| --- | --- | --- | --- | --- | --- | --- | --- |
| −0.220 | 1.19×10¹⁶ | 0.0782 | 0.0001 | 0.0002 | 0.0002 | −0.0004 | 0.0012 |
| −0.200 | 2.59×10¹⁶ | 0.1695 | 0.0003 | 0.0004 | 0.0004 | −0.0009 | 0.0027 |
| −0.180 | 5.61×10¹⁶ | 0.3672 | 0.0007 | 0.0008 | 0.0008 | −0.0020 | 0.0059 |
| −0.160 | 1.22×10¹⁷ | 0.7955 | 0.0015 | 0.0017 | 0.0016 | −0.0044 | 0.0127 |
| −0.140 | 2.63×10¹⁷ | 1.7220 | 0.0032 | 0.0036 | 0.0036 | −0.0096 | 0.0274 |
| −0.120 | 5.69×10¹⁷ | 3.7214 | 0.0069 | 0.0078 | 0.0077 | −0.0206 | 0.0591 |
| −0.100 | 1.22×10¹⁸ | 8.0145 | 0.0148 | 0.0167 | 0.0165 | −0.0442 | 0.1267 |
| −0.080 | 2.62×10¹⁸ | 17.1327 | 0.0317 | 0.0358 | 0.0349 | −0.0936 | 0.2681 |
| −0.060 | 5.52×10¹⁸ | 36.0669 | 0.0666 | 0.0757 | 0.0719 | −0.1930 | 0.5526 |
| −0.040 | 1.13×10¹⁹ | 73.6478 | 0.1356 | 0.1558 | 0.1407 | −0.3781 | 1.0825 |
| −0.020 | 2.18×10¹⁹ | 142.2720 | 0.2606 | 0.3050 | 0.2522 | −0.6780 | 1.9406 |
| 0.000 | 3.88×10¹⁹ | 251.8380 | 0.4575 | 0.5502 | 0.3986 | −1.0730 | 3.0710 |
| +0.020 | 6.19×10¹⁹ | 398.5010 | 0.7173 | 0.8895 | 0.5595 | −1.5090 | 4.3180 |
| +0.040 | 8.85×10¹⁹ | 563.1470 | 1.0048 | 1.2819 | 0.7575 | −2.0488 | 5.8624 |

Between those rows, the 1.0×10¹⁷ electrons per cm³ of a net doping of 10¹⁷ have this σ/τ, in the same unit:

```
    0.6546     0.0012     0.0014
    0.0012     0.0014    -0.0036
    0.0014    -0.0036     0.0104
```

Dividing by ne²/mₑ = 0.2818, also in that unit, gives 1/m in 1/mₑ:

```
    2.323     0.004     0.005
    0.004     0.005    -0.013
    0.005    -0.013     0.037
```

Its principal masses are 0.43 along [1 0 0], 24 along [0 0 1] and over 30 along (0.00, 0.94, 0.33). The conductivity mass of grains side by side is their harmonic mean, 1.27 mₑ. The Fermi level lies 0.165 eV from the edge, inside the gap, where one parabolic band of free electrons would hold 4.23×10¹⁶ per cm³. The density-of-states mass is therefore (1.00×10¹⁷/4.23×10¹⁶)^(2/3) = 1.77 mₑ.

With four different tenths of the k-points left out of the fit, though never the two at the edges, the conductivity mass is 1.268, 1.269, 1.269 and 1.269. Its largest change, 3.8×10⁻⁴ mₑ, is taken as the error from the sampling. BoltzTraP2's four fits and sums, for both carriers, took 39 s on 4 CPUs (AMD EPYC).

Hotter carriers reach further from the edge, where a band is no longer a parabola and other valleys begin:

| Carriers | T (K) | Lightest | Middle | Heaviest | Conductivity mass | Density-of-states mass |
| --- | --- | --- | --- | --- | --- | --- |
| holes | 300 | 5.04 | 18.5 | over 30 | 11.4 | 3.96 |
| holes | 600 | 5.47 | over 30 | over 30 | 14.3 | 2.99 |
| holes | 900 | 6.65 | over 30 | over 30 | 17.9 | 3.04 |
| electrons | 300 | 0.431 | 24.1 | over 30 | 1.27 | 1.77 |
| electrons | 600 | 0.452 | 23.4 | over 30 | 1.33 | 1.27 |
| electrons | 900 | 0.478 | 19.6 | over 30 | 1.40 | 1.08 |

#### The undoped crystal

A band holds carriers as N = 2(m kT/2πħ²)^(3/2) levels at its edge would, with m the density-of-states mass above. Heat then excites nᵢ = √(N_c N_v) exp(−E_g/2kT) of each kind. The gap is 3.365 eV, as these bands have it, with no hybrid's correction, which may make nᵢ too high, and is kept at its value for atoms at rest.

| T (K) | N_c (per cm³) | N_v (per cm³) | E_g/2kT | nᵢ (per cm³) | Fermi level above the valence top (eV) |
| --- | --- | --- | --- | --- | --- |
| 300 | 5.93×10¹⁹ | 1.98×10²⁰ | 65.08 | 5.88×10⁻⁹ | 1.698 |
| 600 | 1.02×10²⁰ | 3.66×10²⁰ | 32.54 | 1.42×10⁶ | 1.716 |
| 900 | 1.47×10²⁰ | 6.90×10²⁰ | 21.69 | 1.21×10¹¹ | 1.742 |

### Ordering F2-176

#### The bands

The cell, in Å, is the one relaxed in r²SCAN+rVV10, with 60 atoms. Tensors below are in its Cartesian frame, directions in square brackets are the nearest short multiples of its vectors, within 8°, and k-points are fractions of its reciprocal vectors.

```
    3.8194     0.0044     0.0036
   -0.0316    20.8659     0.1980
   -0.0329    -6.9115    19.6511
```

The density was found in r²SCAN without spin–orbit coupling, in VASP, with plane waves to 500 eV on a 7×2×2 mesh. rVV10, which serves the forces, is left out.

VASP printed these iterations, with the energy, its change and the residuals:

```
       N       E                     dE             d eps       ncg     rms          rms(c)
DAV:   1    -0.989711087883E+03   -0.98971E+03   -0.11654E+01 14220   0.155E+01    0.568E+00
DAV:   2    -0.989636685887E+03    0.74402E-01   -0.10197E+00 16770   0.919E+00    0.367E+00
DAV:   3    -0.989643813833E+03   -0.71279E-02   -0.11676E-01 16980   0.212E+00    0.761E-01
DAV:   4    -0.989644969462E+03   -0.11556E-02   -0.18669E-02 17160   0.822E-01    0.282E-01
DAV:   5    -0.989645041853E+03   -0.72391E-04   -0.28059E-03 15465   0.198E-01    0.167E-01
DAV:   6    -0.989645095926E+03   -0.54073E-04   -0.30629E-04  8355   0.132E-01    0.617E-02
DAV:   7    -0.989645098522E+03   -0.25959E-05   -0.26854E-04  7650   0.909E-02    0.184E-02
DAV:   8    -0.989645089441E+03    0.90803E-05   -0.11512E-04  6720   0.967E-02
   1 F= -.98964509E+03 E0= -.98964509E+03  d E =-.487973E-16
```

Transport needs the bands' slopes within a few kT of each edge, which a uniform mesh smooths over where a valley is narrow. So the levels were found on a 10×2×2 mesh, and its spacing was then halved at some of the places where a band bends sharply near an edge, the sharpest first. That gave 124 distinct k-points, 24 of them on the uniform mesh. 58 valence and 17 conduction bands come within 1.2 eV of the edges, and BoltzTraP2 fitted each by a Fourier series that reaches 146 Å in real space. The density, the levels and the fit took 17244 s on 60 CPUs (Intel Xeon).

These are the levels in eV that VASP returned at those k-points, beginning with the nearest to either edge. V1 is the highest valence level and C1 the lowest conduction level.

| k | V3 | V2 | V1 | C1 | C2 | C3 |
| --- | --- | --- | --- | --- | --- | --- |
| (0, 0.5, 0) | 0.4049 | 0.4177 | 0.4744 | 4.0581 | 4.1573 | 4.2703 |
| (0, 0, 0) | 0.3935 | 0.4382 | 0.4719 | 4.0338 | 4.2356 | 4.2606 |
| (0, 0.375, 0) | 0.4032 | 0.4215 | 0.4741 | 4.0533 | 4.1675 | 4.2698 |
| (0, 0, 0.125) | 0.3932 | 0.4379 | 0.4700 | 4.0343 | 4.2357 | 4.2590 |
| (0, 0.375, 0.125) | 0.4046 | 0.4201 | 0.4735 | 4.0512 | 4.1720 | 4.2723 |
| (0, 0.25, 0) | 0.3997 | 0.4290 | 0.4734 | 4.0439 | 4.1920 | 4.2680 |
| (0, 0.25, 0.125) | 0.4011 | 0.4272 | 0.4731 | 4.0423 | 4.1965 | 4.2725 |
| (0, 0, 0.25) | 0.3911 | 0.4385 | 0.4647 | 4.0356 | 4.2360 | 4.2554 |
| (0, 0.125, 0) | 0.3956 | 0.4356 | 0.4724 | 4.0365 | 4.2199 | 4.2646 |
| (0, 0.125, 0.125) | 0.3965 | 0.4342 | 0.4717 | 4.0359 | 4.2222 | 4.2690 |
| (0, 0.125, 0.25) | 0.3946 | 0.4342 | 0.4674 | 4.0364 | 4.2236 | 4.2692 |
| (0.025, −0.375, 0) | 0.4029 | 0.4194 | 0.4713 | 4.0679 | 4.1816 | 4.2825 |
| (0, 0, 0.375) | 0.3865 | 0.4421 | 0.4571 | 4.0369 | 4.2365 | 4.2517 |
| (0.025, 0.375, 0) | 0.4027 | 0.4197 | 0.4712 | 4.0679 | 4.1817 | 4.2825 |
| (0, 0.375, −0.125) | 0.3996 | 0.4252 | 0.4711 | 4.0542 | 4.1659 | 4.2684 |
| (0, 0, 0.5) | 0.3835 | 0.4477 | 0.4500 | 4.0374 | 4.2368 | 4.2501 |
| (0.025, −0.375, −0.125) | 0.4044 | 0.4182 | 0.4705 | 4.0659 | 4.1857 | 4.2852 |
| (0, 0.125, 0.375) | 0.3895 | 0.4376 | 0.4605 | 4.0378 | 4.2234 | 4.2639 |
| (0, 0.125, −0.125) | 0.3932 | 0.4370 | 0.4692 | 4.0379 | 4.2173 | 4.2602 |
| (0.025, 0.375, 0.125) | 0.4045 | 0.4183 | 0.4702 | 4.0660 | 4.1860 | 4.2845 |
| (0.025, −0.25, 0) | 0.3991 | 0.4276 | 0.4699 | 4.0588 | 4.2054 | 4.2807 |
| (0, 0.25, −0.125) | 0.3961 | 0.4320 | 0.4697 | 4.0456 | 4.1885 | 4.2649 |
| (0.025, 0.25, 0) | 0.3991 | 0.4278 | 0.4696 | 4.0589 | 4.2055 | 4.2808 |
| (0.025, −0.25, −0.125) | 0.4007 | 0.4259 | 0.4695 | 4.0572 | 4.2095 | 4.2853 |
| (0, 0.375, 0.25) | 0.4016 | 0.4230 | 0.4693 | 4.0492 | 4.1769 | 4.2737 |
| (0, 0.25, 0.25) | 0.3987 | 0.4280 | 0.4692 | 4.0416 | 4.1999 | 4.2746 |
| (0.025, 0.25, 0.125) | 0.4008 | 0.4260 | 0.4691 | 4.0574 | 4.2099 | 4.2848 |
| (0, 0.125, 0.5) | 0.3843 | 0.4442 | 0.4528 | 4.0392 | 4.2210 | 4.2586 |
| (0, 0.125, −0.25) | 0.3895 | 0.4394 | 0.4626 | 4.0393 | 4.2159 | 4.2577 |
| (0.025, −0.375, 0.125) | 0.3990 | 0.4231 | 0.4685 | 4.0688 | 4.1803 | 4.2808 |
| (0.025, 0.375, −0.125) | 0.3988 | 0.4234 | 0.4684 | 4.0687 | 4.1802 | 4.2814 |
| (0, 0.125, −0.375) | 0.3849 | 0.4442 | 0.4543 | 4.0398 | 4.2175 | 4.2568 |
| (0.025, −0.125, 0) | 0.3951 | 0.4348 | 0.4680 | 4.0516 | 4.2326 | 4.2772 |
| (0, 0.5, 0.25) | 0.4000 | 0.4240 | 0.4678 | 4.0549 | 4.1640 | 4.2711 |
| (0.025, 0.125, 0) | 0.3953 | 0.4348 | 0.4678 | 4.0516 | 4.2328 | 4.2772 |
| (0.025, −0.125, −0.125) | 0.3962 | 0.4334 | 0.4673 | 4.0510 | 4.2346 | 4.2816 |
| (0.025, 0, 0) | 0.3932 | 0.4377 | 0.4670 | 4.0490 | 4.2480 | 4.2731 |
| (0.025, 0.125, 0.125) | 0.3964 | 0.4335 | 0.4670 | 4.0511 | 4.2351 | 4.2814 |
| (0.025, −0.25, 0.125) | 0.3954 | 0.4303 | 0.4666 | 4.0604 | 4.2023 | 4.2775 |
| (0.025, 0.25, −0.125) | 0.3953 | 0.4305 | 0.4664 | 4.0604 | 4.2023 | 4.2779 |
| (0.025, −0.375, −0.25) | 0.4011 | 0.4218 | 0.4661 | 4.0640 | 4.1904 | 4.2866 |
| (0, 0.25, 0.375) | 0.3930 | 0.4327 | 0.4627 | 4.0422 | 4.2008 | 4.2706 |
| (0.025, 0.375, 0.25) | 0.4015 | 0.4217 | 0.4658 | 4.0642 | 4.1908 | 4.2856 |
| (0.025, −0.25, −0.25) | 0.3985 | 0.4269 | 0.4655 | 4.0565 | 4.2128 | 4.2875 |
| (0.025, 0, −0.125) | 0.3930 | 0.4373 | 0.4653 | 4.0495 | 4.2481 | 4.2717 |
| (0, 0.375, −0.25) | 0.3952 | 0.4300 | 0.4652 | 4.0534 | 4.1684 | 4.2677 |
| (0.025, 0.25, 0.25) | 0.3988 | 0.4269 | 0.4652 | 4.0567 | 4.2133 | 4.2866 |
| (0.025, 0, 0.125) | 0.3930 | 0.4374 | 0.4651 | 4.0495 | 4.2481 | 4.2719 |
| (0.025, −0.125, 0.125) | 0.3926 | 0.4360 | 0.4650 | 4.0529 | 4.2303 | 4.2730 |
| (0.025, 0.125, −0.125) | 0.3927 | 0.4360 | 0.4649 | 4.0529 | 4.2304 | 4.2731 |
| (0, 0.25, 0.5) | 0.3867 | 0.4393 | 0.4558 | 4.0438 | 4.1978 | 4.2652 |
| (0.05, 0.5, 0) | 0.4043 | 0.4074 | 0.4640 | 4.1144 | 4.2136 | 4.3200 |
| (0.025, −0.125, −0.25) | 0.3945 | 0.4331 | 0.4633 | 4.0515 | 4.2359 | 4.2821 |
| (0, 0.375, 0.375) | 0.3962 | 0.4290 | 0.4631 | 4.0485 | 4.1800 | 4.2716 |
| (0, 0.25, −0.25) | 0.3911 | 0.4361 | 0.4630 | 4.0464 | 4.1884 | 4.2634 |
| (0.025, 0.125, 0.25) | 0.3947 | 0.4332 | 0.4630 | 4.0516 | 4.2364 | 4.2818 |
| (0.025, 0.375, −0.25) | 0.3944 | 0.4281 | 0.4626 | 4.0679 | 4.1826 | 4.2807 |
| (0.025, −0.375, 0.25) | 0.3945 | 0.4280 | 0.4626 | 4.0679 | 4.1829 | 4.2799 |
| (0, 0.25, −0.375) | 0.3854 | 0.4408 | 0.4556 | 4.0456 | 4.1923 | 4.2630 |
| (0.025, 0, −0.25) | 0.3909 | 0.4375 | 0.4605 | 4.0506 | 4.2483 | 4.2686 |
| (0.025, 0, 0.25) | 0.3909 | 0.4376 | 0.4603 | 4.0507 | 4.2484 | 4.2688 |
| (0.025, −0.25, 0.25) | 0.3904 | 0.4341 | 0.4602 | 4.0610 | 4.2025 | 4.2758 |
| (0.05, −0.25, 0) | 0.3967 | 0.4226 | 0.4600 | 4.1021 | 4.2442 | 4.3176 |
| (0.025, 0.25, −0.25) | 0.3903 | 0.4342 | 0.4600 | 4.0610 | 4.2023 | 4.2763 |
| (0.025, −0.375, −0.375) | 0.3956 | 0.4282 | 0.4596 | 4.0632 | 4.1935 | 4.2843 |
| (0.05, 0.25, 0) | 0.3966 | 0.4231 | 0.4595 | 4.1022 | 4.2446 | 4.3177 |
| (0.025, 0.375, 0.375) | 0.3961 | 0.4281 | 0.4593 | 4.0634 | 4.1938 | 4.2834 |
| (0.025, −0.25, −0.375) | 0.3929 | 0.4316 | 0.4591 | 4.0571 | 4.2138 | 4.2835 |
| (0, 0.375, 0.5) | 0.3914 | 0.4347 | 0.4577 | 4.0492 | 4.1790 | 4.2683 |
| (0, 0.375, −0.375) | 0.3913 | 0.4347 | 0.4589 | 4.0513 | 4.1740 | 4.2672 |
| (0.025, 0.125, −0.25) | 0.3890 | 0.4380 | 0.4589 | 4.0542 | 4.2293 | 4.2706 |
| (0.025, −0.125, 0.25) | 0.3890 | 0.4380 | 0.4589 | 4.0542 | 4.2293 | 4.2705 |
| (0.025, 0.25, 0.375) | 0.3933 | 0.4315 | 0.4587 | 4.0573 | 4.2142 | 4.2828 |
| (0, 0.5, 0.5) | 0.3944 | 0.4326 | 0.4584 | 4.0518 | 4.1716 | 4.2692 |
| (0.025, −0.125, −0.375) | 0.3895 | 0.4361 | 0.4569 | 4.0527 | 4.2360 | 4.2773 |
| (0.05, 0.5, −0.25) | 0.3959 | 0.4179 | 0.4567 | 4.1116 | 4.2192 | 4.3208 |
| (0.05, 0.5, 0.25) | 0.3969 | 0.4175 | 0.4566 | 4.1118 | 4.2198 | 4.3188 |
| (0.025, 0.125, 0.375) | 0.3897 | 0.4362 | 0.4566 | 4.0528 | 4.2364 | 4.2768 |
| (0.025, 0, −0.375) | 0.3866 | 0.4403 | 0.4537 | 4.0518 | 4.2488 | 4.2654 |
| (0.025, 0, 0.375) | 0.3866 | 0.4404 | 0.4534 | 4.0519 | 4.2488 | 4.2656 |
| (0.025, 0.375, −0.375) | 0.3905 | 0.4332 | 0.4559 | 4.0659 | 4.1880 | 4.2799 |
| (0.025, −0.375, 0.375) | 0.3906 | 0.4333 | 0.4559 | 4.0659 | 4.1882 | 4.2794 |
| (0.025, 0, 0.5) | 0.3838 | 0.4452 | 0.4473 | 4.0523 | 4.2491 | 4.2641 |
| (0.05, −0.25, −0.25) | 0.3973 | 0.4223 | 0.4550 | 4.1002 | 4.2503 | 4.3243 |
| (0.05, 0.25, 0.25) | 0.3981 | 0.4222 | 0.4544 | 4.1005 | 4.2514 | 4.3224 |
| (0.025, −0.125, 0.5) | 0.3846 | 0.4421 | 0.4499 | 4.0540 | 4.2340 | 4.2719 |
| (0.025, −0.375, 0.5) | 0.3908 | 0.4341 | 0.4541 | 4.0639 | 4.1928 | 4.2806 |
| (0.025, 0.125, 0.5) | 0.3846 | 0.4422 | 0.4496 | 4.0541 | 4.2342 | 4.2716 |
| (0.025, 0.375, 0.5) | 0.3911 | 0.4340 | 0.4539 | 4.0640 | 4.1928 | 4.2805 |
| (0.025, 0.125, −0.375) | 0.3847 | 0.4421 | 0.4513 | 4.0547 | 4.2309 | 4.2698 |
| (0.025, −0.125, 0.375) | 0.3848 | 0.4422 | 0.4513 | 4.0547 | 4.2309 | 4.2698 |
| (0.025, −0.25, 0.375) | 0.3851 | 0.4388 | 0.4529 | 4.0602 | 4.2063 | 4.2755 |
| (0.025, 0.25, −0.375) | 0.3849 | 0.4388 | 0.4528 | 4.0603 | 4.2062 | 4.2758 |
| (0.05, 0, 0) | 0.3919 | 0.4356 | 0.4527 | 4.0932 | 4.2838 | 4.3096 |
| (0.025, −0.25, 0.5) | 0.3869 | 0.4379 | 0.4524 | 4.0586 | 4.2113 | 4.2779 |
| (0.025, 0.25, 0.5) | 0.3871 | 0.4379 | 0.4522 | 4.0587 | 4.2114 | 4.2777 |
| (0.05, −0.25, 0.25) | 0.3878 | 0.4283 | 0.4519 | 4.1037 | 4.2430 | 4.3125 |
| (0.05, 0.25, −0.25) | 0.3873 | 0.4286 | 0.4515 | 4.1036 | 4.2427 | 4.3135 |
| (0.05, 0, −0.25) | 0.3899 | 0.4340 | 0.4482 | 4.0943 | 4.2840 | 4.3072 |
| (0.05, 0, 0.25) | 0.3900 | 0.4341 | 0.4479 | 4.0945 | 4.2841 | 4.3076 |
| (0.05, 0.5, 0.5) | 0.3899 | 0.4307 | 0.4437 | 4.1091 | 4.2261 | 4.3168 |
| (0.05, −0.25, 0.5) | 0.3865 | 0.4336 | 0.4425 | 4.1015 | 4.2504 | 4.3148 |
| (0.05, 0.25, 0.5) | 0.3870 | 0.4334 | 0.4421 | 4.1018 | 4.2507 | 4.3143 |
| (0.05, 0, 0.5) | 0.3837 | 0.4370 | 0.4399 | 4.0957 | 4.2845 | 4.3052 |
| (0.1, 0.5, 0) | 0.3768 | 0.3953 | 0.4376 | 4.2624 | 4.3617 | 4.4507 |
| (0.1, 0, 0) | 0.3823 | 0.4132 | 0.4240 | 4.2500 | 4.4070 | 4.4394 |
| (0.1, 0.5, 0.5) | 0.3702 | 0.4153 | 0.4186 | 4.2588 | 4.3689 | 4.4443 |
| (0.1, 0, 0.5) | 0.3686 | 0.4114 | 0.4180 | 4.2500 | 4.4049 | 4.4514 |
| (0.2, 0.5, 0.5) | 0.3274 | 0.3435 | 0.4026 | 4.6252 | 4.6911 | 4.7479 |
| (0.2, 0, 0) | 0.3310 | 0.3441 | 0.4014 | 4.6357 | 4.6808 | 4.7517 |
| (0.3, 0.5, 0.5) | 0.3319 | 0.3468 | 0.3875 | 4.7962 | 4.8208 | 4.8518 |
| (0.4, 0, 0) | 0.2990 | 0.3216 | 0.3872 | 4.7396 | 4.8171 | 4.8472 |
| (0.2, 0, 0.5) | 0.3354 | 0.3581 | 0.3869 | 4.6377 | 4.6730 | 4.7428 |
| (0.5, 0.5, 0.5) | 0.2760 | 0.3313 | 0.3866 | 4.7224 | 4.7659 | 4.8422 |
| (0.2, 0.5, 0) | 0.3399 | 0.3504 | 0.3842 | 4.6258 | 4.6962 | 4.7564 |
| (0.4, 0.5, 0) | 0.2925 | 0.3371 | 0.3774 | 4.7472 | 4.8197 | 4.8765 |
| (0.3, 0, 0.5) | 0.3159 | 0.3490 | 0.3769 | 4.7904 | 4.8145 | 4.8549 |
| (0.3, 0.5, 0) | 0.3307 | 0.3385 | 0.3755 | 4.7953 | 4.8209 | 4.8555 |
| (0.4, 0, 0.5) | 0.2853 | 0.3480 | 0.3741 | 4.7416 | 4.8192 | 4.8845 |
| (0.3, 0, 0) | 0.3286 | 0.3354 | 0.3733 | 4.7936 | 4.8139 | 4.8564 |
| (0.4, 0.5, 0.5) | 0.2817 | 0.3501 | 0.3654 | 4.7470 | 4.7999 | 4.8505 |
| (0.5, 0, 0) | 0.2953 | 0.3270 | 0.3552 | 4.7177 | 4.7788 | 4.8287 |
| (0.5, 0, 0.5) | 0.3168 | 0.3255 | 0.3490 | 4.7191 | 4.7925 | 4.8841 |
| (0.5, 0.5, 0) | 0.3265 | 0.3319 | 0.3479 | 4.7205 | 4.8002 | 4.8725 |

BoltzTraP2 returned 0.4744 eV for the valence band's top and 4.0338 eV for the conduction band's bottom. Their difference is a gap of 3.559 eV, against 3.532 eV in the run that relaxed the cell, which had rVV10 and other settings. The gap is left as it is, with no hybrid's correction.

A series can swing between its points, so 24 further k-points beside the edges were calculated and kept out of the fit:

| k | V1 calculated | V1 fitted | C1 calculated | C1 fitted |
| --- | --- | --- | --- | --- |
| (−0.003, 0.021, 0.035) | 0.4718 | 0.4718 | 4.0341 | 4.0341 |
| (0.016, −0.056, 0.026) | 0.4699 | 0.4700 | 4.0405 | 4.0405 |
| (0.01, 0.141, −0.096) | 0.4696 | 0.4696 | 4.0406 | 4.0406 |
| (0.041, −0.113, −0.176) | 0.4587 | 0.4586 | 4.0756 | 4.0756 |
| (−0.003, 0.021, −0.464) | 0.4507 | 0.4508 | 4.0377 | 4.0377 |
| (0.016, −0.056, −0.474) | 0.4514 | 0.4504 | 4.0436 | 4.0435 |
| (0.01, 0.141, 0.404) | 0.4584 | 0.4581 | 4.0408 | 4.0408 |
| (0.041, −0.113, 0.324) | 0.4490 | 0.4486 | 4.0786 | 4.0786 |
| (−0.003, −0.479, 0.035) | 0.4742 | 0.4741 | 4.0582 | 4.0581 |
| (0.016, 0.444, 0.026) | 0.4733 | 0.4733 | 4.0625 | 4.0624 |
| (0.01, −0.359, −0.096) | 0.4735 | 0.4736 | 4.0528 | 4.0528 |
| (0.041, 0.387, −0.176) | 0.4621 | 0.4622 | 4.0928 | 4.0927 |
| (−0.003, −0.479, −0.464) | 0.4587 | 0.4587 | 4.0519 | 4.0519 |
| (0.016, 0.444, −0.474) | 0.4566 | 0.4566 | 4.0573 | 4.0573 |
| (0.01, −0.359, 0.404) | 0.4570 | 0.4571 | 4.0523 | 4.0524 |
| (0.041, 0.387, 0.324) | 0.4565 | 0.4564 | 4.0885 | 4.0887 |
| (0.097, 0.021, 0.035) | 0.4250 | 0.4254 | 4.2391 | 4.2392 |
| (0.116, −0.056, 0.026) | 0.4201 | 0.4181 | 4.3116 | 4.3117 |
| (0.11, 0.141, −0.096) | 0.4228 | 0.4211 | 4.2889 | 4.2892 |
| (0.141, −0.113, −0.176) | 0.4137 | 0.4084 | 4.4143 | 4.4148 |
| (0.097, −0.479, 0.035) | 0.4391 | 0.4391 | 4.2521 | 4.2520 |
| (0.116, 0.444, 0.026) | 0.4290 | 0.4271 | 4.3196 | 4.3196 |
| (0.11, −0.359, −0.096) | 0.4305 | 0.4287 | 4.2951 | 4.2952 |
| (0.141, 0.387, −0.176) | 0.4139 | 0.4110 | 4.4147 | 4.4151 |

Over all the bands, weighted by how near each level is to its edge, the root mean square miss is 2.3 meV. The series doesn't overshoot the calculated edges.

#### Valleys and band edges

A valley is a minimum of a band's distance from the gap. Minima with a barrier of under 15 meV between them count as one valley, which is placed at a point of symmetry if it holds one, and its depth is that of its lowest point. These lie within 0.3 eV of their edge. Copies are those that symmetry makes, less any that are joined in that way, and more copies or bands hold more carriers at the same energy.

| Carriers | k | Depth (eV) | Copies | Bands |
| --- | --- | --- | --- | --- |
| holes | (0, 0.5, 0) | 0.000 | 1 | 1 |
| holes | (0.5, 0.5, 0.5) | 0.088 | 1 | 1 |
| holes | (0, 0.5, 0.5) | 0.088 | 1 | 1 |
| holes | (0, 0.5, 0) | 0.106 | 1 | 1 |
| holes | (0, 0, 0) | 0.120 | 1 | 1 |
| holes | (0, 0, 0) | 0.142 | 1 | 1 |
| holes | (0, 0.5, 0) | 0.145 | 1 | 1 |
| holes | (0.5, 0.5, 0) | 0.148 | 1 | 1 |
| holes | (0, 0.5, 0.5) | 0.161 | 1 | 2 |
| holes | (0, 0.5, 0.5) | 0.215 | 1 | 1 |
| electrons | (0, 0, 0) | 0.000 | 1 | 1 |
| electrons | (0, 0.5, 0) | 0.123 | 1 | 1 |

The highest valence band is 0.13 eV wide among the calculated points, and the lowest conduction band 0.76 eV.

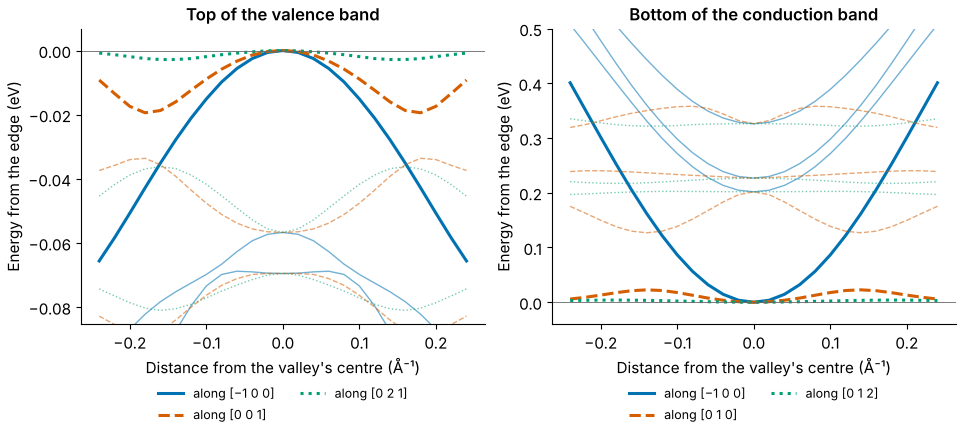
The interpolated bands of ordering F2-176 of DyZnBi2Cl11 (F2) near each edge, in r²SCAN, along the three principal axes of that side's conductivity. Thick lines are the band at the edge, and thin ones any of the next three that come into view. The two panels have their own scales.

The band at the holes' edge, in eV from that edge, through k = (0, 0.5, 0):

| Distance (Å⁻¹) | Along [−1 0 0] | Along [0 0 1] | Along [0 2 1] |
| --- | --- | --- | --- |
| −0.24 | −0.0656 | −0.0092 | −0.0008 |
| −0.22 | −0.0584 | −0.0134 | −0.0013 |
| −0.20 | −0.0507 | −0.0174 | −0.0019 |
| −0.18 | −0.0428 | −0.0194 | −0.0025 |
| −0.16 | −0.0351 | −0.0187 | −0.0028 |
| −0.14 | −0.0278 | −0.0160 | −0.0028 |
| −0.12 | −0.0211 | −0.0124 | −0.0025 |
| −0.10 | −0.0151 | −0.0089 | −0.0019 |
| −0.08 | −0.0098 | −0.0058 | −0.0013 |
| −0.06 | −0.0056 | −0.0033 | −0.0008 |
| −0.04 | −0.0025 | −0.0014 | −0.0004 |
| −0.02 | −0.0006 | −0.0003 | −0.0001 |
| 0.00 | 0.0000 | 0.0000 | 0.0000 |
| 0.02 | −0.0006 | −0.0003 | −0.0001 |
| 0.04 | −0.0025 | −0.0014 | −0.0004 |
| 0.06 | −0.0056 | −0.0033 | −0.0008 |
| 0.08 | −0.0098 | −0.0058 | −0.0013 |
| 0.10 | −0.0151 | −0.0089 | −0.0019 |
| 0.12 | −0.0211 | −0.0124 | −0.0025 |
| 0.14 | −0.0278 | −0.0160 | −0.0028 |
| 0.16 | −0.0351 | −0.0187 | −0.0028 |
| 0.18 | −0.0428 | −0.0194 | −0.0025 |
| 0.20 | −0.0507 | −0.0174 | −0.0019 |
| 0.22 | −0.0584 | −0.0134 | −0.0013 |
| 0.24 | −0.0656 | −0.0092 | −0.0008 |

Its rise is its mean move away from the gap at ±0.04 Å⁻¹, and a parabola has m/mₑ = 3.81 eV Å² × k² over that rise. These masses are the fitted series' at this one point, and the next section's average over all the warm carriers. A rise that is smaller than the fit's miss of 2.3 meV gives only a rough one.

| Along | Rise (meV) | Mass (mₑ) |
| --- | --- | --- |
| [−1 0 0] | 2.50 | 2.4 |
| [0 0 1] | 1.40 | 4.4 |
| [0 2 1] | 0.40 | 15 |

The band at the electrons' edge, in eV from that edge, through k = (0, 0, 0):

| Distance (Å⁻¹) | Along [−1 0 0] | Along [0 1 0] | Along [0 1 2] |
| --- | --- | --- | --- |
| −0.24 | 0.4011 | 0.0058 | 0.0030 |
| −0.22 | 0.3512 | 0.0090 | 0.0035 |
| −0.20 | 0.3014 | 0.0130 | 0.0038 |
| −0.18 | 0.2526 | 0.0174 | 0.0039 |
| −0.16 | 0.2059 | 0.0210 | 0.0037 |
| −0.14 | 0.1621 | 0.0226 | 0.0034 |
| −0.12 | 0.1220 | 0.0214 | 0.0029 |
| −0.10 | 0.0865 | 0.0177 | 0.0022 |
| −0.08 | 0.0563 | 0.0127 | 0.0016 |
| −0.06 | 0.0321 | 0.0076 | 0.0009 |
| −0.04 | 0.0144 | 0.0036 | 0.0004 |
| −0.02 | 0.0036 | 0.0009 | 0.0001 |
| 0.00 | 0.0000 | 0.0000 | 0.0000 |
| 0.02 | 0.0036 | 0.0009 | 0.0001 |
| 0.04 | 0.0144 | 0.0036 | 0.0004 |
| 0.06 | 0.0321 | 0.0076 | 0.0009 |
| 0.08 | 0.0563 | 0.0127 | 0.0016 |
| 0.10 | 0.0865 | 0.0177 | 0.0022 |
| 0.12 | 0.1220 | 0.0214 | 0.0029 |
| 0.14 | 0.1621 | 0.0226 | 0.0034 |
| 0.16 | 0.2059 | 0.0210 | 0.0037 |
| 0.18 | 0.2526 | 0.0174 | 0.0039 |
| 0.20 | 0.3014 | 0.0130 | 0.0038 |
| 0.22 | 0.3512 | 0.0090 | 0.0035 |
| 0.24 | 0.4011 | 0.0058 | 0.0030 |

Its rises and masses are found in the same way. A rise that is smaller than the fit's miss gives only a rough mass.

| Along | Rise (meV) | Mass (mₑ) |
| --- | --- | --- |
| [−1 0 0] | 14.40 | 0.42 |
| [0 1 0] | 3.60 | 1.7 |
| [0 1 2] | 0.40 | 15 |

#### Effective masses

The mass that counts for conduction averages over every valley and band that the carriers occupy. With one time τ between collisions, σ = ne²τ/m, so the calculated σ/τ and n give the tensor 1/m without any knowledge of τ.

For holes at 300 K, BoltzTraP2 returned these densities and conductivities, with σ/τ in 10¹⁶ S/(m s):

| Fermi level into the band (eV) | Holes per cm³ | xx | xy | xz | yy | yz | zz |
| --- | --- | --- | --- | --- | --- | --- | --- |
| −0.250 | 1.45×10¹⁶ | 0.0097 | 0.0000 | 0.0000 | 0.0013 | −0.0005 | 0.0022 |
| −0.230 | 3.14×10¹⁶ | 0.0210 | 0.0000 | 0.0000 | 0.0028 | −0.0011 | 0.0047 |
| −0.210 | 6.81×10¹⁶ | 0.0454 | 0.0000 | 0.0000 | 0.0060 | −0.0024 | 0.0102 |
| −0.190 | 1.48×10¹⁷ | 0.0985 | 0.0001 | 0.0001 | 0.0130 | −0.0051 | 0.0221 |
| −0.170 | 3.20×10¹⁷ | 0.2134 | 0.0001 | 0.0002 | 0.0281 | −0.0111 | 0.0478 |
| −0.150 | 6.93×10¹⁷ | 0.4622 | 0.0003 | 0.0004 | 0.0609 | −0.0240 | 0.1036 |
| −0.130 | 1.50×10¹⁸ | 0.9999 | 0.0006 | 0.0008 | 0.1317 | −0.0519 | 0.2239 |
| −0.110 | 3.24×10¹⁸ | 2.1586 | 0.0012 | 0.0018 | 0.2842 | −0.1115 | 0.4824 |
| −0.090 | 6.99×10¹⁸ | 4.6381 | 0.0026 | 0.0037 | 0.6107 | −0.2377 | 1.0327 |
| −0.070 | 1.50×10¹⁹ | 9.8679 | 0.0056 | 0.0078 | 1.2989 | −0.4971 | 2.1794 |
| −0.050 | 3.18×10¹⁹ | 20.5778 | 0.0121 | 0.0153 | 2.7069 | −0.9994 | 4.4698 |
| −0.030 | 6.58×10¹⁹ | 41.3059 | 0.0257 | 0.0277 | 5.4235 | −1.8596 | 8.6859 |

Between those rows, the 1.0×10¹⁷ holes per cm³ of a net doping of 10¹⁷ have this σ/τ, in the same unit:

```
    0.066762     0.000037     0.000055
    0.000037     0.008792    -0.003473
    0.000055    -0.003473     0.014970
```

Dividing by ne²/mₑ = 0.2818, also in that unit, gives 1/m in 1/mₑ:

```
    0.23692     0.00013     0.00020
    0.00013     0.03120    -0.01233
    0.00020    -0.01233     0.05312
```

Its principal masses are 4.2 along [1 0 0], 17 along [0 0 1] and over 30 along [0 2 1]. The conductivity mass of grains side by side is their harmonic mean, 9.34 mₑ. The Fermi level lies 0.200 eV from the edge, inside the gap, where one parabolic band of free electrons would hold 1.09×10¹⁶ per cm³. The density-of-states mass is therefore (1.00×10¹⁷/1.09×10¹⁶)^(2/3) = 4.37 mₑ.

With four different tenths of the k-points left out of the fit, though never the two at the edges, the conductivity mass is 9.407, 9.362, 9.530 and 9.322. Its largest change, 0.19 mₑ, is taken as the error from the sampling.

For electrons at 300 K, BoltzTraP2 returned these densities and conductivities, with σ/τ in 10¹⁶ S/(m s):

| Fermi level into the band (eV) | Electrons per cm³ | xx | xy | xz | yy | yz | zz |
| --- | --- | --- | --- | --- | --- | --- | --- |
| −0.220 | 1.03×10¹⁶ | 0.0650 | 0.0001 | 0.0001 | 0.0031 | −0.0002 | 0.0001 |
| −0.200 | 2.24×10¹⁶ | 0.1408 | 0.0002 | 0.0001 | 0.0067 | −0.0004 | 0.0003 |
| −0.180 | 4.86×10¹⁶ | 0.3052 | 0.0004 | 0.0003 | 0.0145 | −0.0008 | 0.0007 |
| −0.160 | 1.05×10¹⁷ | 0.6612 | 0.0009 | 0.0006 | 0.0315 | −0.0017 | 0.0014 |
| −0.140 | 2.28×10¹⁷ | 1.4314 | 0.0019 | 0.0014 | 0.0681 | −0.0038 | 0.0031 |
| −0.120 | 4.92×10¹⁷ | 3.0945 | 0.0040 | 0.0030 | 0.1469 | −0.0081 | 0.0067 |
| −0.100 | 1.06×10¹⁸ | 6.6688 | 0.0087 | 0.0064 | 0.3152 | −0.0174 | 0.0143 |
| −0.080 | 2.27×10¹⁸ | 14.2765 | 0.0186 | 0.0136 | 0.6684 | −0.0368 | 0.0304 |
| −0.060 | 4.80×10¹⁸ | 30.1439 | 0.0392 | 0.0287 | 1.3831 | −0.0760 | 0.0629 |
| −0.040 | 9.88×10¹⁸ | 61.9167 | 0.0798 | 0.0590 | 2.7272 | −0.1491 | 0.1236 |
| −0.020 | 1.93×10¹⁹ | 120.8900 | 0.1538 | 0.1151 | 4.9267 | −0.2670 | 0.2224 |
| 0.000 | 3.50×10¹⁹ | 217.5480 | 0.2710 | 0.2070 | 7.7725 | −0.4140 | 0.3481 |
| +0.020 | 5.69×10¹⁹ | 351.3400 | 0.4266 | 0.3341 | 10.4380 | −0.5363 | 0.4602 |
| +0.040 | 8.29×10¹⁹ | 505.9540 | 0.5982 | 0.4814 | 12.4303 | −0.5939 | 0.5315 |

Between those rows, the 1.0×10¹⁷ electrons per cm³ of a net doping of 10¹⁷ have this σ/τ, in the same unit:

```
    0.6285     0.0008     0.0006
    0.0008     0.0299    -0.0017
    0.0006    -0.0017     0.0014
```

Dividing by ne²/mₑ = 0.2818, also in that unit, gives 1/m in 1/mₑ:

```
    2.230     0.003     0.002
    0.003     0.106    -0.006
    0.002    -0.006     0.005
```

Its principal masses are 0.45 along [1 0 0], 9.4 along [0 1 0] and over 30 along [0 1 2]. The conductivity mass of grains side by side is their harmonic mean, 1.28 mₑ. The Fermi level lies 0.161 eV from the edge, inside the gap, where one parabolic band of free electrons would hold 4.89×10¹⁶ per cm³. The density-of-states mass is therefore (1.00×10¹⁷/4.89×10¹⁶)^(2/3) = 1.61 mₑ.

With four different tenths of the k-points left out of the fit, though never the two at the edges, the conductivity mass is 1.282, 1.281, 1.280 and 1.281. Its largest change, 0.0018 mₑ, is taken as the error from the sampling. BoltzTraP2's four fits and sums, for both carriers, took 22 s on 4 CPUs (AMD EPYC).

Hotter carriers reach further from the edge, where a band is no longer a parabola and other valleys begin:

| Carriers | T (K) | Lightest | Middle | Heaviest | Conductivity mass | Density-of-states mass |
| --- | --- | --- | --- | --- | --- | --- |
| holes | 300 | 4.22 | 17.0 | over 30 | 9.34 | 4.37 |
| holes | 600 | 7.75 | over 30 | over 30 | 18.7 | 5.30 |
| holes | 900 | 10.0 | over 30 | over 30 | 25.4 | 5.76 |
| electrons | 300 | 0.448 | 9.39 | over 30 | 1.28 | 1.61 |
| electrons | 600 | 0.474 | 12.5 | over 30 | 1.37 | 1.21 |
| electrons | 900 | 0.514 | 13.0 | over 30 | 1.48 | 1.08 |

#### The undoped crystal

A band holds carriers as N = 2(m kT/2πħ²)^(3/2) levels at its edge would, with m the density-of-states mass above. Heat then excites nᵢ = √(N_c N_v) exp(−E_g/2kT) of each kind. The gap is 3.559 eV, as these bands have it, with no hybrid's correction, which may make nᵢ too high, and is kept at its value for atoms at rest.

| T (K) | N_c (per cm³) | N_v (per cm³) | E_g/2kT | nᵢ (per cm³) | Fermi level above the valence top (eV) |
| --- | --- | --- | --- | --- | --- |
| 300 | 5.13×10¹⁹ | 2.30×10²⁰ | 68.84 | 1.37×10⁻¹⁰ | 1.799 |
| 600 | 9.47×10¹⁹ | 8.67×10²⁰ | 34.42 | 3.22×10⁵ | 1.837 |
| 900 | 1.46×10²⁰ | 1.80×10²¹ | 22.95 | 5.55×10¹⁰ | 1.877 |

### Ordering F2-32

#### The bands

The cell, in Å, is the one relaxed in r²SCAN+rVV10, with 60 atoms. Tensors below are in its Cartesian frame, directions in square brackets are the nearest short multiples of its vectors, within 8°, and k-points are fractions of its reciprocal vectors.

```
    3.8178     0.0037     0.0030
   -0.0356    20.7609     0.2000
   -0.0345    -6.8738    19.7177
```

The density was found in r²SCAN without spin–orbit coupling, in VASP, with plane waves to 500 eV on a 7×2×2 mesh. rVV10, which serves the forces, is left out.

VASP printed these iterations, with the energy, its change and the residuals:

```
       N       E                     dE             d eps       ncg     rms          rms(c)
DAV:   1    -0.989730026084E+03   -0.98973E+03   -0.11603E+01 14220   0.157E+01    0.566E+00
DAV:   2    -0.989657143876E+03    0.72882E-01   -0.10685E+00 16755   0.924E+00    0.365E+00
DAV:   3    -0.989663654765E+03   -0.65109E-02   -0.11550E-01 16935   0.212E+00    0.824E-01
DAV:   4    -0.989664771695E+03   -0.11169E-02   -0.20933E-02 17355   0.857E-01    0.301E-01
DAV:   5    -0.989664808546E+03   -0.36851E-04   -0.35112E-03 15885   0.202E-01    0.173E-01
DAV:   6    -0.989664796321E+03    0.12226E-04   -0.29274E-04  8580   0.130E-01    0.724E-02
DAV:   7    -0.989664758693E+03    0.37628E-04   -0.28941E-04  8880   0.832E-02    0.236E-02
DAV:   8    -0.989664744238E+03    0.14455E-04   -0.14023E-04  6795   0.820E-02    0.155E-02
DAV:   9    -0.989664731434E+03    0.12804E-04   -0.10295E-04  6645   0.699E-02    0.119E-02
DAV:  10    -0.989664716477E+03    0.14957E-04   -0.84227E-05  6690   0.829E-02    0.715E-03
DAV:  11    -0.989664726388E+03   -0.99111E-05   -0.14375E-04  6480   0.454E-02    0.727E-03
DAV:  12    -0.989664732642E+03   -0.62537E-05   -0.57129E-05  6000   0.466E-02
   1 F= -.98966473E+03 E0= -.98966473E+03  d E =-.376193-135
```

Transport needs the bands' slopes within a few kT of each edge, which a uniform mesh smooths over where a valley is narrow. So the levels were found on a 10×2×2 mesh, and its spacing was then halved, up to three times, wherever a band bends sharply near an edge. That gave 134 distinct k-points, 24 of them on the uniform mesh. 56 valence and 17 conduction bands come within 1.2 eV of the edges, and BoltzTraP2 fitted each by a Fourier series that reaches 146 Å in real space. The density, the levels and the fit took 13522 s on 60 CPUs (AMD EPYC).

These are the levels in eV that VASP returned at those k-points, beginning with the nearest to either edge. V1 is the highest valence level and C1 the lowest conduction level.

| k | V3 | V2 | V1 | C1 | C2 | C3 |
| --- | --- | --- | --- | --- | --- | --- |
| (0, 0.5, 0) | 0.4032 | 0.4114 | 0.5379 | 4.0728 | 4.1749 | 4.3095 |
| (0, 0.375, 0) | 0.3970 | 0.4201 | 0.5362 | 4.0731 | 4.1753 | 4.3103 |
| (0, 0.5, 0.125) | 0.4020 | 0.4169 | 0.5361 | 4.0736 | 4.1714 | 4.3137 |
| (0, 0.375, −0.125) | 0.4015 | 0.4140 | 0.5370 | 4.0740 | 4.1723 | 4.3115 |
| (0, 0.375, 0.125) | 0.3966 | 0.4298 | 0.5321 | 4.0739 | 4.1713 | 4.3165 |
| (0, 0.25, 0) | 0.3898 | 0.4334 | 0.5316 | 4.0740 | 4.1760 | 4.3123 |
| (0, 0.25, 0.125) | 0.3921 | 0.4419 | 0.5267 | 4.0748 | 4.1723 | 4.3185 |
| (0, 0.125, 0) | 0.3843 | 0.4451 | 0.5260 | 4.0749 | 4.1768 | 4.3145 |
| (0, 0.25, −0.125) | 0.3919 | 0.4253 | 0.5345 | 4.0749 | 4.1736 | 4.3112 |
| (0, 0, 0) | 0.3820 | 0.4500 | 0.5234 | 4.0753 | 4.1771 | 4.3155 |
| (0, 0.5, 0.25) | 0.4019 | 0.4279 | 0.5312 | 4.0757 | 4.1632 | 4.3229 |
| (0, 0.125, 0.125) | 0.3879 | 0.4491 | 0.5231 | 4.0758 | 4.1736 | 4.3184 |
| (0, 0.125, −0.125) | 0.3856 | 0.4380 | 0.5294 | 4.0758 | 4.1746 | 4.3129 |
| (0.025, 0.5, 0) | 0.4036 | 0.4100 | 0.5347 | 4.0875 | 4.1887 | 4.3226 |
| (0, 0, 0.125) | 0.3849 | 0.4475 | 0.5243 | 4.0761 | 4.1746 | 4.3159 |
| (0, 0.375, 0.25) | 0.3994 | 0.4390 | 0.5264 | 4.0761 | 4.1634 | 4.3258 |
| (0, 0.375, −0.25) | 0.4016 | 0.4198 | 0.5342 | 4.0761 | 4.1645 | 4.3185 |
| (0, 0.25, −0.25) | 0.3953 | 0.4224 | 0.5343 | 4.0770 | 4.1667 | 4.3147 |
| (0.025, 0.375, −0.125) | 0.4013 | 0.4135 | 0.5339 | 4.0886 | 4.1862 | 4.3244 |
| (0.025, −0.375, 0.125) | 0.4013 | 0.4133 | 0.5338 | 4.0886 | 4.1861 | 4.3248 |
| (0, 0.25, 0.25) | 0.3962 | 0.4467 | 0.5227 | 4.0770 | 4.1649 | 4.3252 |
| (0.025, 0.375, 0) | 0.3973 | 0.4189 | 0.5331 | 4.0878 | 4.1890 | 4.3233 |
| (0.025, −0.375, 0) | 0.3975 | 0.4186 | 0.5331 | 4.0878 | 4.1890 | 4.3234 |
| (0.025, 0.5, 0.125) | 0.4022 | 0.4158 | 0.5330 | 4.0882 | 4.1852 | 4.3268 |
| (0.025, 0.5, −0.125) | 0.4024 | 0.4155 | 0.5330 | 4.0883 | 4.1853 | 4.3265 |
| (0, 0.125, 0.25) | 0.3925 | 0.4474 | 0.5227 | 4.0779 | 4.1670 | 4.3212 |
| (0, 0.125, −0.25) | 0.3903 | 0.4312 | 0.5314 | 4.0780 | 4.1683 | 4.3138 |
| (0, 0.5, 0.375) | 0.4031 | 0.4385 | 0.5254 | 4.0782 | 4.1555 | 4.3311 |
| (0, 0, 0.25) | 0.3900 | 0.4411 | 0.5266 | 4.0783 | 4.1685 | 4.3163 |
| (0, 0.375, 0.375) | 0.4019 | 0.4440 | 0.5226 | 4.0785 | 4.1561 | 4.3317 |
| (0, 0.375, −0.375) | 0.4011 | 0.4315 | 0.5289 | 4.0785 | 4.1568 | 4.3263 |
| (0.025, 0.25, −0.125) | 0.3922 | 0.4244 | 0.5315 | 4.0894 | 4.1874 | 4.3241 |
| (0.025, −0.25, 0.125) | 0.3921 | 0.4241 | 0.5315 | 4.0894 | 4.1874 | 4.3244 |
| (0.025, 0.25, −0.25) | 0.3952 | 0.4222 | 0.5314 | 4.0915 | 4.1807 | 4.3277 |
| (0.025, −0.25, 0.25) | 0.3950 | 0.4219 | 0.5314 | 4.0914 | 4.1806 | 4.3279 |
| (0, 0.5, 0.5) | 0.4038 | 0.4430 | 0.5227 | 4.0793 | 4.1523 | 4.3342 |
| (0.025, 0.375, −0.25) | 0.4014 | 0.4193 | 0.5313 | 4.0906 | 4.1787 | 4.3312 |
| (0.025, −0.375, 0.25) | 0.4013 | 0.4192 | 0.5313 | 4.0905 | 4.1786 | 4.3315 |
| (0, 0.25, −0.375) | 0.3968 | 0.4275 | 0.5312 | 4.0794 | 4.1594 | 4.3200 |
| (0, 0.25, 0.375) | 0.3987 | 0.4447 | 0.5226 | 4.0795 | 4.1583 | 4.3273 |
| (0, 0.125, −0.375) | 0.3938 | 0.4286 | 0.5311 | 4.0804 | 4.1618 | 4.3159 |
| (0, 0.375, 0.5) | 0.4021 | 0.4411 | 0.5238 | 4.0797 | 4.1534 | 4.3314 |
| (0, 0.125, 0.375) | 0.3953 | 0.4404 | 0.5252 | 4.0804 | 4.1609 | 4.3208 |
| (0, 0.25, 0.5) | 0.3984 | 0.4368 | 0.5264 | 4.0805 | 4.1560 | 4.3248 |
| (0, 0, 0.375) | 0.3935 | 0.4338 | 0.5288 | 4.0807 | 4.1624 | 4.3161 |
| (0, 0, 0.5) | 0.3946 | 0.4305 | 0.5296 | 4.0818 | 4.1599 | 4.3158 |
| (0.025, −0.375, −0.125) | 0.3972 | 0.4276 | 0.5294 | 4.0887 | 4.1854 | 4.3292 |
| (0.025, 0.375, 0.125) | 0.3971 | 0.4279 | 0.5293 | 4.0885 | 4.1851 | 4.3296 |
| (0, 0.125, 0.5) | 0.3954 | 0.4324 | 0.5287 | 4.0814 | 4.1587 | 4.3184 |
| (0.025, 0.25, 0) | 0.3904 | 0.4317 | 0.5288 | 4.0886 | 4.1897 | 4.3253 |
| (0.025, −0.25, 0) | 0.3905 | 0.4314 | 0.5288 | 4.0887 | 4.1897 | 4.3253 |
| (0.025, 0.125, −0.25) | 0.3906 | 0.4305 | 0.5287 | 4.0923 | 4.1823 | 4.3267 |
| (0.025, −0.125, 0.25) | 0.3902 | 0.4302 | 0.5287 | 4.0923 | 4.1821 | 4.3271 |
| (0.025, 0.25, −0.375) | 0.3968 | 0.4270 | 0.5285 | 4.0937 | 4.1737 | 4.3330 |
| (0.025, 0.5, −0.25) | 0.4022 | 0.4262 | 0.5285 | 4.0903 | 4.1775 | 4.3354 |
| (0.025, −0.25, 0.375) | 0.3965 | 0.4269 | 0.5285 | 4.0937 | 4.1737 | 4.3329 |
| (0.025, 0.125, −0.375) | 0.3938 | 0.4283 | 0.5284 | 4.0946 | 4.1759 | 4.3289 |
| (0.025, 0.5, 0.25) | 0.4022 | 0.4264 | 0.5284 | 4.0902 | 4.1773 | 4.3359 |
| (0.025, −0.125, 0.375) | 0.3935 | 0.4281 | 0.5284 | 4.0945 | 4.1759 | 4.3290 |
| (0.025, 0, 0.5) | 0.3943 | 0.4301 | 0.5271 | 4.0959 | 4.1741 | 4.3289 |
| (0.025, −0.125, 0.125) | 0.3861 | 0.4361 | 0.5269 | 4.0903 | 4.1882 | 4.3262 |
| (0.025, 0.125, −0.125) | 0.3863 | 0.4364 | 0.5268 | 4.0903 | 4.1884 | 4.3257 |
| (0.025, 0.375, −0.375) | 0.4013 | 0.4301 | 0.5265 | 4.0929 | 4.1713 | 4.3389 |
| (0.025, −0.375, 0.375) | 0.4012 | 0.4301 | 0.5264 | 4.0928 | 4.1713 | 4.3389 |
| (0.025, 0, 0.375) | 0.3935 | 0.4329 | 0.5263 | 4.0949 | 4.1764 | 4.3294 |
| (0.025, 0, −0.375) | 0.3936 | 0.4330 | 0.5263 | 4.0950 | 4.1766 | 4.3290 |
| (0.025, 0.125, 0.5) | 0.3955 | 0.4317 | 0.5263 | 4.0955 | 4.1729 | 4.3316 |
| (0.025, −0.125, 0.5) | 0.3952 | 0.4317 | 0.5262 | 4.0956 | 4.1731 | 4.3313 |
| (0.05, 0.5, 0) | 0.4035 | 0.4063 | 0.5252 | 4.1302 | 4.2287 | 4.3607 |
| (0.025, 0.25, 0.125) | 0.3928 | 0.4395 | 0.5244 | 4.0894 | 4.1859 | 4.3316 |
| (0.025, −0.25, −0.125) | 0.3929 | 0.4393 | 0.5244 | 4.0895 | 4.1862 | 4.3311 |
| (0.025, 0, 0.25) | 0.3902 | 0.4392 | 0.5243 | 4.0926 | 4.1822 | 4.3297 |
| (0.025, 0, −0.25) | 0.3905 | 0.4394 | 0.5243 | 4.0927 | 4.1825 | 4.3291 |
| (0.025, −0.375, −0.25) | 0.4001 | 0.4365 | 0.5242 | 4.0907 | 4.1777 | 4.3381 |
| (0.025, 0.25, 0.5) | 0.3988 | 0.4353 | 0.5241 | 4.0947 | 4.1703 | 4.3378 |
| (0.025, 0.375, 0.25) | 0.4001 | 0.4367 | 0.5241 | 4.0905 | 4.1774 | 4.3387 |
| (0.025, −0.25, 0.5) | 0.3985 | 0.4353 | 0.5241 | 4.0947 | 4.1706 | 4.3373 |
| (0.025, −0.125, 0) | 0.3851 | 0.4426 | 0.5238 | 4.0895 | 4.1905 | 4.3275 |
| (0.025, 0.125, 0) | 0.3850 | 0.4427 | 0.5237 | 4.0895 | 4.1904 | 4.3275 |
| (0.025, 0.5, 0.375) | 0.4035 | 0.4363 | 0.5232 | 4.0924 | 4.1699 | 4.3437 |
| (0.025, 0.5, −0.375) | 0.4035 | 0.4362 | 0.5232 | 4.0926 | 4.1701 | 4.3434 |
| (0.025, 0.125, 0.375) | 0.3957 | 0.4387 | 0.5231 | 4.0945 | 4.1749 | 4.3341 |
| (0.025, −0.125, −0.375) | 0.3956 | 0.4387 | 0.5231 | 4.0946 | 4.1753 | 4.3333 |
| (0.05, 0.25, −0.25) | 0.3937 | 0.4206 | 0.5228 | 4.1334 | 4.2215 | 4.3656 |
| (0.05, −0.25, 0.25) | 0.3936 | 0.4200 | 0.5227 | 4.1333 | 4.2213 | 4.3661 |
| (0.025, 0, 0.125) | 0.3855 | 0.4450 | 0.5222 | 4.0906 | 4.1881 | 4.3292 |
| (0.025, 0, −0.125) | 0.3858 | 0.4451 | 0.5222 | 4.0907 | 4.1884 | 4.3286 |
| (0.025, 0.375, 0.5) | 0.4027 | 0.4389 | 0.5218 | 4.0938 | 4.1679 | 4.3440 |
| (0.025, −0.375, 0.5) | 0.4025 | 0.4389 | 0.5217 | 4.0939 | 4.1681 | 4.3437 |
| (0.025, 0, 0) | 0.3829 | 0.4472 | 0.5213 | 4.0899 | 4.1907 | 4.3284 |
| (0.025, 0.125, 0.125) | 0.3886 | 0.4464 | 0.5211 | 4.0902 | 4.1872 | 4.3315 |
| (0.025, −0.125, −0.125) | 0.3888 | 0.4463 | 0.5211 | 4.0904 | 4.1875 | 4.3310 |
| (0.05, −0.25, 0) | 0.3922 | 0.4250 | 0.5208 | 4.1312 | 4.2296 | 4.3633 |
| (0.025, 0.125, 0.25) | 0.3931 | 0.4449 | 0.5208 | 4.0923 | 4.1808 | 4.3345 |
| (0.025, −0.25, −0.25) | 0.3969 | 0.4438 | 0.5208 | 4.0916 | 4.1792 | 4.3375 |
| (0.025, −0.125, −0.25) | 0.3932 | 0.4449 | 0.5208 | 4.0924 | 4.1812 | 4.3336 |
| (0.05, 0.25, 0) | 0.3918 | 0.4255 | 0.5207 | 4.1311 | 4.2294 | 4.3632 |
| (0.025, 0.25, 0.25) | 0.3969 | 0.4440 | 0.5207 | 4.0914 | 4.1788 | 4.3383 |
| (0.025, 0.25, 0.375) | 0.3994 | 0.4423 | 0.5207 | 4.0936 | 4.1724 | 4.3404 |
| (0.025, 0.375, 0.375) | 0.4026 | 0.4414 | 0.5207 | 4.0928 | 4.1704 | 4.3444 |
| (0.025, 0.5, 0.5) | 0.4043 | 0.4404 | 0.5207 | 4.0935 | 4.1670 | 4.3465 |
| (0.025, −0.375, −0.375) | 0.4024 | 0.4413 | 0.5207 | 4.0929 | 4.1707 | 4.3438 |
| (0.025, −0.25, −0.375) | 0.3991 | 0.4423 | 0.5206 | 4.0938 | 4.1728 | 4.3396 |
| (0.05, 0.5, −0.25) | 0.4022 | 0.4212 | 0.5205 | 4.1325 | 4.2189 | 4.3722 |
| (0.05, 0.5, 0.25) | 0.4021 | 0.4215 | 0.5204 | 4.1322 | 4.2185 | 4.3730 |
| (0.05, 0, 0.5) | 0.3929 | 0.4277 | 0.5198 | 4.1369 | 4.2154 | 4.3671 |
| (0.05, 0, 0.25) | 0.3908 | 0.4329 | 0.5177 | 4.1343 | 4.2225 | 4.3680 |
| (0.05, 0, −0.25) | 0.3913 | 0.4332 | 0.5176 | 4.1345 | 4.2231 | 4.3668 |
| (0.05, 0.25, 0.5) | 0.3986 | 0.4304 | 0.5175 | 4.1359 | 4.2122 | 4.3751 |
| (0.05, −0.25, 0.5) | 0.3981 | 0.4302 | 0.5174 | 4.1360 | 4.2126 | 4.3741 |
| (0.05, 0, 0) | 0.3851 | 0.4384 | 0.5153 | 4.1321 | 4.2303 | 4.3661 |
| (0.05, 0.25, 0.25) | 0.3984 | 0.4352 | 0.5150 | 4.1333 | 4.2196 | 4.3755 |
| (0.05, −0.25, −0.25) | 0.3985 | 0.4349 | 0.5150 | 4.1336 | 4.2204 | 4.3740 |
| (0.05, 0.5, 0.5) | 0.4047 | 0.4329 | 0.5148 | 4.1349 | 4.2096 | 4.3824 |
| (0.1, 0, 0.5) | 0.3822 | 0.4033 | 0.4972 | 4.2833 | 4.3617 | 4.5030 |
| (0.1, 0, 0) | 0.3893 | 0.3970 | 0.4930 | 4.2822 | 4.3708 | 4.5009 |
| (0.1, 0.5, 0) | 0.3808 | 0.4022 | 0.4914 | 4.2817 | 4.3704 | 4.4969 |
| (0.1, 0.5, 0.5) | 0.3821 | 0.4153 | 0.4908 | 4.2824 | 4.3598 | 4.5104 |
| (0.2, 0.5, 0.5) | 0.3511 | 0.3624 | 0.4426 | 4.6522 | 4.7115 | 4.7565 |
| (0.2, 0, 0) | 0.3561 | 0.3667 | 0.4424 | 4.6516 | 4.7115 | 4.7658 |
| (0.2, 0, 0.5) | 0.3505 | 0.3722 | 0.4404 | 4.6519 | 4.7120 | 4.7614 |
| (0.2, 0.5, 0) | 0.3548 | 0.3719 | 0.4367 | 4.6513 | 4.7114 | 4.7636 |
| (0.3, 0.5, 0.5) | 0.3357 | 0.3689 | 0.4053 | 4.7802 | 4.8185 | 4.9265 |
| (0.3, 0.5, 0) | 0.3405 | 0.3601 | 0.4030 | 4.7792 | 4.8228 | 4.9062 |
| (0.3, 0, 0) | 0.3440 | 0.3550 | 0.3995 | 4.7788 | 4.8218 | 4.9069 |
| (0.3, 0, 0.5) | 0.3325 | 0.3587 | 0.3980 | 4.7793 | 4.8178 | 4.9178 |
| (0.4, 0, 0.5) | 0.2984 | 0.3101 | 0.3901 | 4.7691 | 4.8490 | 4.9051 |
| (0.5, 0, 0.5) | 0.2632 | 0.2784 | 0.3875 | 4.7979 | 4.8118 | 4.8979 |
| (0.5, 0.5, 0.5) | 0.2678 | 0.2905 | 0.3872 | 4.7985 | 4.8118 | 4.8979 |
| (0.4, 0.5, 0) | 0.2920 | 0.3234 | 0.3869 | 4.7697 | 4.8533 | 4.8994 |
| (0.4, 0, 0) | 0.2878 | 0.3267 | 0.3858 | 4.7688 | 4.8528 | 4.9063 |
| (0.4, 0.5, 0.5) | 0.2800 | 0.3197 | 0.3850 | 4.7693 | 4.8504 | 4.9118 |
| (0.5, 0.5, 0) | 0.2693 | 0.3038 | 0.3795 | 4.7975 | 4.8184 | 4.8919 |
| (0.5, 0, 0) | 0.2680 | 0.2949 | 0.3737 | 4.7977 | 4.8158 | 4.8988 |

BoltzTraP2 returned 0.5379 eV for the valence band's top and 4.0728 eV for the conduction band's bottom. Their difference is a gap of 3.535 eV, against 3.505 eV in the run that relaxed the cell, which had rVV10 and other settings. The gap is left as it is, with no hybrid's correction.

A series can swing between its points, so 24 further k-points beside the edges were calculated and kept out of the fit:

| k | V1 calculated | V1 fitted | C1 calculated | C1 fitted |
| --- | --- | --- | --- | --- |
| (0.003, −0.035, −0.022) | 0.5234 | 0.5234 | 4.0755 | 4.0755 |
| (−0.016, −0.026, 0.056) | 0.5232 | 0.5232 | 4.0812 | 4.0813 |
| (−0.01, 0.096, −0.141) | 0.5281 | 0.5281 | 4.0783 | 4.0784 |
| (−0.041, 0.176, 0.114) | 0.5188 | 0.5190 | 4.1138 | 4.1139 |
| (0.003, −0.035, 0.479) | 0.5296 | 0.5296 | 4.0819 | 4.0819 |
| (−0.016, −0.026, −0.444) | 0.5281 | 0.5281 | 4.0871 | 4.0871 |
| (−0.01, 0.096, 0.359) | 0.5253 | 0.5253 | 4.0824 | 4.0824 |
| (−0.041, 0.176, −0.387) | 0.5241 | 0.5240 | 4.1177 | 4.1177 |
| (0.003, 0.464, −0.022) | 0.5378 | 0.5378 | 4.0730 | 4.0730 |
| (−0.016, 0.474, 0.056) | 0.5360 | 0.5359 | 4.0788 | 4.0788 |
| (−0.01, −0.404, −0.141) | 0.5321 | 0.5321 | 4.0762 | 4.0762 |
| (−0.041, −0.323, 0.114) | 0.5281 | 0.5281 | 4.1128 | 4.1127 |
| (0.003, 0.464, 0.479) | 0.5226 | 0.5227 | 4.0795 | 4.0795 |
| (−0.016, 0.474, −0.444) | 0.5229 | 0.5229 | 4.0847 | 4.0847 |
| (−0.01, −0.404, 0.359) | 0.5286 | 0.5285 | 4.0803 | 4.0803 |
| (−0.041, −0.323, −0.387) | 0.5172 | 0.5174 | 4.1166 | 4.1167 |
| (0.103, −0.035, −0.022) | 0.4913 | 0.4914 | 4.2928 | 4.2929 |
| (0.084, −0.026, 0.056) | 0.5015 | 0.5014 | 4.2277 | 4.2275 |
| (0.09, 0.096, −0.141) | 0.4994 | 0.4993 | 4.2482 | 4.2481 |
| (0.059, 0.176, 0.114) | 0.5128 | 0.5130 | 4.1536 | 4.1536 |
| (0.103, −0.035, 0.479) | 0.4957 | 0.4955 | 4.2937 | 4.2939 |
| (0.084, −0.026, −0.444) | 0.5045 | 0.5049 | 4.2300 | 4.2296 |
| (0.09, 0.096, 0.359) | 0.5003 | 0.5005 | 4.2492 | 4.2491 |
| (0.059, 0.176, −0.387) | 0.5169 | 0.5168 | 4.1568 | 4.1568 |

Over all the bands, weighted by how near each level is to its edge, the root mean square miss is 0.9 meV. The series doesn't overshoot the calculated edges.

#### Valleys and band edges

A valley is a minimum of a band's distance from the gap. Minima with a barrier of under 15 meV between them count as one valley, which is placed at a point of symmetry if it holds one, and its depth is that of its lowest point. These lie within 0.3 eV of their edge. Copies are those that symmetry makes, less any that are joined in that way, and more copies or bands hold more carriers at the same energy.

| Carriers | k | Depth (eV) | Copies | Bands |
| --- | --- | --- | --- | --- |
| holes | (0, 0.5, 0) | 0.000 | 1 | 1 |
| holes | (0, 0, 0) | 0.088 | 1 | 1 |
| holes | (0, 0.5, 0.5) | 0.133 | 1 | 1 |
| holes | (0, 0.5, 0) | 0.168 | 1 | 1 |
| holes | (0, 0, 0) | 0.174 | 1 | 1 |
| holes | (0, 0.5, 0.5) | 0.190 | 1 | 1 |
| holes | (0, 0.5, 0) | 0.196 | 1 | 2 |
| holes | (0, 0, 0) | 0.233 | 1 | 2 |
| holes | (0, 0, 0.5) | 0.255 | 1 | 1 |
| holes | (0, 0, 0.5) | 0.273 | 1 | 1 |
| electrons | (0, 0.5, 0) | 0.000 | 1 | 1 |
| electrons | (0, 0.5, 0.5) | 0.080 | 1 | 1 |
| electrons | (0, 0.5, 0) | 0.237 | 1 | 1 |

The highest valence band is 0.16 eV wide among the calculated points, and the lowest conduction band 0.73 eV.

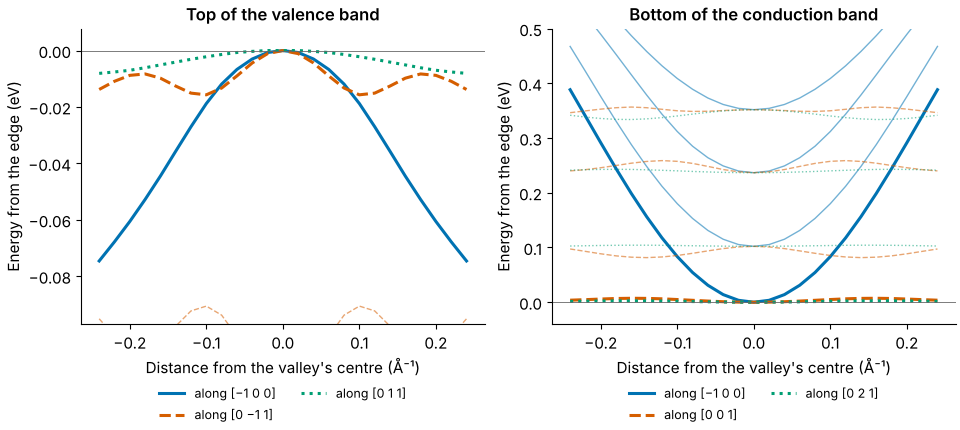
The interpolated bands of ordering F2-32 of DyZnBi2Cl11 (F2) near each edge, in r²SCAN, along the three principal axes of that side's conductivity. Thick lines are the band at the edge, and thin ones any of the next three that come into view. The two panels have their own scales.

The band at the holes' edge, in eV from that edge, through k = (0, 0.5, 0):

| Distance (Å⁻¹) | Along [−1 0 0] | Along [0 −1 1] | Along [0 1 1] |
| --- | --- | --- | --- |
| −0.24 | −0.0746 | −0.0138 | −0.0081 |
| −0.22 | −0.0678 | −0.0109 | −0.0076 |
| −0.20 | −0.0606 | −0.0088 | −0.0070 |
| −0.18 | −0.0528 | −0.0083 | −0.0061 |
| −0.16 | −0.0445 | −0.0098 | −0.0051 |
| −0.14 | −0.0357 | −0.0126 | −0.0041 |
| −0.12 | −0.0270 | −0.0151 | −0.0031 |
| −0.10 | −0.0188 | −0.0157 | −0.0022 |
| −0.08 | −0.0119 | −0.0133 | −0.0014 |
| −0.06 | −0.0067 | −0.0090 | −0.0007 |
| −0.04 | −0.0030 | −0.0044 | −0.0003 |
| −0.02 | −0.0007 | −0.0011 | 0.0000 |
| 0.00 | 0.0000 | 0.0000 | 0.0000 |
| 0.02 | −0.0007 | −0.0011 | 0.0000 |
| 0.04 | −0.0030 | −0.0044 | −0.0003 |
| 0.06 | −0.0067 | −0.0090 | −0.0007 |
| 0.08 | −0.0119 | −0.0133 | −0.0014 |
| 0.10 | −0.0188 | −0.0157 | −0.0022 |
| 0.12 | −0.0270 | −0.0151 | −0.0031 |
| 0.14 | −0.0357 | −0.0126 | −0.0041 |
| 0.16 | −0.0445 | −0.0098 | −0.0051 |
| 0.18 | −0.0528 | −0.0083 | −0.0061 |
| 0.20 | −0.0606 | −0.0088 | −0.0070 |
| 0.22 | −0.0678 | −0.0109 | −0.0076 |
| 0.24 | −0.0746 | −0.0138 | −0.0081 |

Its rise is its mean move away from the gap at ±0.04 Å⁻¹, and a parabola has m/mₑ = 3.81 eV Å² × k² over that rise. These masses are the fitted series' at this one point, and the next section's average over all the warm carriers. A rise that is smaller than the fit's miss of 0.9 meV gives only a rough one.

| Along | Rise (meV) | Mass (mₑ) |
| --- | --- | --- |
| [−1 0 0] | 3.00 | 2.0 |
| [0 −1 1] | 4.40 | 1.4 |
| [0 1 1] | 0.30 | 20 |

The band at the electrons' edge, in eV from that edge, through k = (0, 0.5, 0):

| Distance (Å⁻¹) | Along [−1 0 0] | Along [0 0 1] | Along [0 2 1] |
| --- | --- | --- | --- |
| −0.24 | 0.3884 | 0.0037 | 0.0014 |
| −0.22 | 0.3400 | 0.0047 | 0.0019 |
| −0.20 | 0.2915 | 0.0058 | 0.0022 |
| −0.18 | 0.2441 | 0.0068 | 0.0025 |
| −0.16 | 0.1987 | 0.0072 | 0.0025 |
| −0.14 | 0.1563 | 0.0070 | 0.0024 |
| −0.12 | 0.1176 | 0.0062 | 0.0021 |
| −0.10 | 0.0834 | 0.0049 | 0.0017 |
| −0.08 | 0.0543 | 0.0035 | 0.0012 |
| −0.06 | 0.0310 | 0.0021 | 0.0007 |
| −0.04 | 0.0139 | 0.0009 | 0.0003 |
| −0.02 | 0.0035 | 0.0002 | 0.0001 |
| 0.00 | 0.0000 | 0.0000 | 0.0000 |
| 0.02 | 0.0035 | 0.0002 | 0.0001 |
| 0.04 | 0.0139 | 0.0009 | 0.0003 |
| 0.06 | 0.0310 | 0.0021 | 0.0007 |
| 0.08 | 0.0543 | 0.0035 | 0.0012 |
| 0.10 | 0.0834 | 0.0049 | 0.0017 |
| 0.12 | 0.1176 | 0.0062 | 0.0021 |
| 0.14 | 0.1563 | 0.0070 | 0.0024 |
| 0.16 | 0.1987 | 0.0072 | 0.0025 |
| 0.18 | 0.2441 | 0.0068 | 0.0025 |
| 0.20 | 0.2915 | 0.0058 | 0.0022 |
| 0.22 | 0.3400 | 0.0047 | 0.0019 |
| 0.24 | 0.3884 | 0.0037 | 0.0014 |

Its rises and masses are found in the same way. A rise that is smaller than the fit's miss gives only a rough mass.

| Along | Rise (meV) | Mass (mₑ) |
| --- | --- | --- |
| [−1 0 0] | 13.90 | 0.44 |
| [0 0 1] | 0.90 | 6.8 |
| [0 2 1] | 0.30 | 20 |

#### Effective masses

The mass that counts for conduction averages over every valley and band that the carriers occupy. With one time τ between collisions, σ = ne²τ/m, so the calculated σ/τ and n give the tensor 1/m without any knowledge of τ.

For holes at 300 K, BoltzTraP2 returned these densities and conductivities, with σ/τ in 10¹⁶ S/(m s):

| Fermi level into the band (eV) | Holes per cm³ | xx | xy | xz | yy | yz | zz |
| --- | --- | --- | --- | --- | --- | --- | --- |
| −0.240 | 1.40×10¹⁶ | 0.0104 | 0.0000 | 0.0000 | 0.0015 | −0.0010 | 0.0008 |
| −0.220 | 3.04×10¹⁶ | 0.0226 | 0.0000 | 0.0000 | 0.0033 | −0.0021 | 0.0017 |
| −0.200 | 6.60×10¹⁶ | 0.0491 | 0.0000 | 0.0001 | 0.0071 | −0.0046 | 0.0038 |
| −0.180 | 1.43×10¹⁷ | 0.1064 | 0.0000 | 0.0001 | 0.0154 | −0.0099 | 0.0082 |
| −0.160 | 3.10×10¹⁷ | 0.2304 | 0.0001 | 0.0003 | 0.0333 | −0.0215 | 0.0177 |
| −0.140 | 6.71×10¹⁷ | 0.4987 | 0.0001 | 0.0006 | 0.0720 | −0.0464 | 0.0383 |
| −0.120 | 1.45×10¹⁸ | 1.0777 | 0.0003 | 0.0014 | 0.1551 | −0.0999 | 0.0825 |
| −0.100 | 3.13×10¹⁸ | 2.3204 | 0.0006 | 0.0030 | 0.3322 | −0.2139 | 0.1767 |
| −0.080 | 6.71×10¹⁸ | 4.9577 | 0.0013 | 0.0064 | 0.7019 | −0.4516 | 0.3730 |
| −0.060 | 1.42×10¹⁹ | 10.4240 | 0.0028 | 0.0133 | 1.4418 | −0.9256 | 0.7650 |
| −0.040 | 2.94×10¹⁹ | 21.2254 | 0.0062 | 0.0265 | 2.8033 | −1.7909 | 1.4828 |
| −0.020 | 5.83×10¹⁹ | 40.7307 | 0.0135 | 0.0490 | 4.9503 | −3.1289 | 2.6014 |

Between those rows, the 1.0×10¹⁷ holes per cm³ of a net doping of 10¹⁷ have this σ/τ, in the same unit:

```
    0.074392     0.000018     0.000097
    0.000018     0.010753    -0.006930
    0.000097    -0.006930     0.005721
```

Dividing by ne²/mₑ = 0.2818, also in that unit, gives 1/m in 1/mₑ:

```
    0.26399     0.00006     0.00034
    0.00006     0.03816    -0.02459
    0.00034    -0.02459     0.02030
```

Its principal masses are 3.8 along [1 0 0], 18 along [0 1 −1] and over 30 along [0 1 1]. The conductivity mass of grains side by side is their harmonic mean, 9.30 mₑ. The Fermi level lies 0.189 eV from the edge, inside the gap, where one parabolic band of free electrons would hold 1.66×10¹⁶ per cm³. The density-of-states mass is therefore (1.00×10¹⁷/1.66×10¹⁶)^(2/3) = 3.31 mₑ.

With four different tenths of the k-points left out of the fit, though never the two at the edges, the conductivity mass is 9.439, 9.350, 9.212 and 9.308. Its largest change, 0.14 mₑ, is taken as the error from the sampling.

For electrons at 300 K, BoltzTraP2 returned these densities and conductivities, with σ/τ in 10¹⁶ S/(m s):

| Fermi level into the band (eV) | Electrons per cm³ | xx | xy | xz | yy | yz | zz |
| --- | --- | --- | --- | --- | --- | --- | --- |
| −0.220 | 1.35×10¹⁶ | 0.0819 | 0.0001 | 0.0001 | 0.0001 | −0.0002 | 0.0005 |
| −0.200 | 2.92×10¹⁶ | 0.1775 | 0.0002 | 0.0001 | 0.0003 | −0.0003 | 0.0010 |
| −0.180 | 6.33×10¹⁶ | 0.3845 | 0.0004 | 0.0003 | 0.0006 | −0.0007 | 0.0021 |
| −0.160 | 1.37×10¹⁷ | 0.8330 | 0.0009 | 0.0006 | 0.0013 | −0.0016 | 0.0046 |
| −0.140 | 2.97×10¹⁷ | 1.8031 | 0.0019 | 0.0013 | 0.0028 | −0.0035 | 0.0099 |
| −0.120 | 6.41×10¹⁷ | 3.8964 | 0.0040 | 0.0027 | 0.0060 | −0.0075 | 0.0214 |
| −0.100 | 1.38×10¹⁸ | 8.3899 | 0.0086 | 0.0058 | 0.0129 | −0.0161 | 0.0459 |
| −0.080 | 2.95×10¹⁸ | 17.9298 | 0.0184 | 0.0125 | 0.0273 | −0.0342 | 0.0973 |
| −0.060 | 6.22×10¹⁸ | 37.7212 | 0.0387 | 0.0265 | 0.0563 | −0.0707 | 0.2014 |
| −0.040 | 1.27×10¹⁹ | 76.9384 | 0.0786 | 0.0546 | 0.1106 | −0.1399 | 0.3979 |
| −0.020 | 2.46×10¹⁹ | 148.3880 | 0.1505 | 0.1076 | 0.2001 | −0.2570 | 0.7289 |
| 0.000 | 4.37×10¹⁹ | 262.4020 | 0.2634 | 0.1963 | 0.3255 | −0.4301 | 1.2146 |
| +0.020 | 6.99×10¹⁹ | 416.5570 | 0.4131 | 0.3239 | 0.4873 | −0.6744 | 1.8914 |

Between those rows, the 1.0×10¹⁷ electrons per cm³ of a net doping of 10¹⁷ have this σ/τ, in the same unit:

```
    0.6076     0.0006     0.0004
    0.0006     0.0009    -0.0012
    0.0004    -0.0012     0.0033
```

Dividing by ne²/mₑ = 0.2818, also in that unit, gives 1/m in 1/mₑ:

```
    2.156     0.002     0.001
    0.002     0.003    -0.004
    0.001    -0.004     0.012
```

Its principal masses are 0.46 along [1 0 0], over 30 along [0 0 1] and over 30 along [0 2 1]. The conductivity mass of grains side by side is their harmonic mean, 1.38 mₑ. The Fermi level lies 0.168 eV from the edge, inside the gap, where one parabolic band of free electrons would hold 3.75×10¹⁶ per cm³. The density-of-states mass is therefore (1.00×10¹⁷/3.75×10¹⁶)^(2/3) = 1.92 mₑ.

With four different tenths of the k-points left out of the fit, though never the two at the edges, the conductivity mass is 1.381, 1.382, 1.382 and 1.382. Its largest change, 6.7×10⁻⁴ mₑ, is taken as the error from the sampling. BoltzTraP2's four fits and sums, for both carriers, took 29 s on 4 CPUs (AMD EPYC).

Hotter carriers reach further from the edge, where a band is no longer a parabola and other valleys begin:

| Carriers | T (K) | Lightest | Middle | Heaviest | Conductivity mass | Density-of-states mass |
| --- | --- | --- | --- | --- | --- | --- |
| holes | 300 | 3.79 | 18.1 | over 30 | 9.30 | 3.31 |
| holes | 600 | 7.12 | over 30 | over 30 | 18.2 | 3.47 |
| holes | 900 | 10.2 | over 30 | over 30 | 26.7 | 4.01 |
| electrons | 300 | 0.464 | over 30 | over 30 | 1.38 | 1.92 |
| electrons | 600 | 0.488 | over 30 | over 30 | 1.46 | 1.42 |
| electrons | 900 | 0.521 | over 30 | over 30 | 1.55 | 1.24 |

#### The undoped crystal

A band holds carriers as N = 2(m kT/2πħ²)^(3/2) levels at its edge would, with m the density-of-states mass above. Heat then excites nᵢ = √(N_c N_v) exp(−E_g/2kT) of each kind. The gap is 3.535 eV, as these bands have it, with no hybrid's correction, which may make nᵢ too high, and is kept at its value for atoms at rest.

| T (K) | N_c (per cm³) | N_v (per cm³) | E_g/2kT | nᵢ (per cm³) | Fermi level above the valence top (eV) |
| --- | --- | --- | --- | --- | --- |
| 300 | 6.69×10¹⁹ | 1.51×10²⁰ | 68.37 | 2.04×10⁻¹⁰ | 1.778 |
| 600 | 1.20×10²⁰ | 4.59×10²⁰ | 34.18 | 3.34×10⁵ | 1.802 |
| 900 | 1.79×10²⁰ | 1.05×10²¹ | 22.79 | 5.49×10¹⁰ | 1.836 |

### The polymorph's means

Each ordering counts by the share that it stands for at 300 K, among those that have the value.

| Ordering | Share | Holes' mass | Electrons' mass |
| --- | --- | --- | --- |
| F2-1 | 0.028 | 11.4 | 1.27 |
| F2-176 | 0.521 | 9.34 | 1.28 |
| F2-32 | 0.435 | 9.30 | 1.38 |
| Mean | 0.983 | 9.38 | 1.33 |

#### Limits

A mass's error bar is its largest change when a tenth of the k-points is left out of the fit. That covers the sampling alone, and not the functional or the model. Along [0 0 1] and (0.00, 0.94, 0.33) the electrons' mass is over 3, so their motion that way would be by hopping, and band transport's values along it aren't to be believed. Spin–orbit coupling is left out of F2-1, F2-176 and F2-32, though heavy elements make up much of a band edge in the run that relaxed the cell, so that side's mass is uncertain. The 4f electrons are held in the core, so their levels and moments, which may trap or scatter carriers, are left out. No Boltzmann mobility of F2-1 is given for holes. The holes' conductivity mass is over 3 electron masses, so they would go only about an atomic spacing between collisions, and band transport doesn't describe them. No Boltzmann mobility of F2-1 is given for electrons. It would need the static permittivity and the elastic constants of this cell from DFT. Whether the crystal can be doped is a question for its defects.

## Thermoelectric transport

The bands are VASP's, in r²SCAN, with a Hubbard U where the polymorph has one.

### Thermoelectric transport in DyZnBi2Cl11 (F2)

The values are means over the orderings F2-1 (3%), F2-176 (52%) and F2-32 (43%), by the shares that they stand for at 300 K. The other 2% of the polymorph is left out, and may differ. Each is treated as a perfect crystal, so the scattering by disorder among them is left out. The bands, and any rates of scattering, are those of the calculation of the carriers.

### Ordering F2-1

#### From the bands alone

The Seebeck coefficient S is the mean entropy that a carrier takes with it, over its charge. It depends on how the time between collisions changes with energy, and not on its size, so with few carriers, all of one kind, the bands nearly settle it. Rigid bands are filled to each doping. Two simple models show how much it hangs on the scattering: one time for all carriers, and a rate in proportion to the density of states, as sound waves give. σ/τ is the conductivity for each second of that one time. A mean S is tr(σS)/tr σ, in which each direction counts by its conductivity, so off-diagonal terms can put it outside the three entries shown. The second model's rate can turn the sign of S, which is that model's doing and no prediction. Where heat excites about as many carriers as the doping gives, electrons and holes cancel in S, which then hangs on the gap and on the ratio of their times.

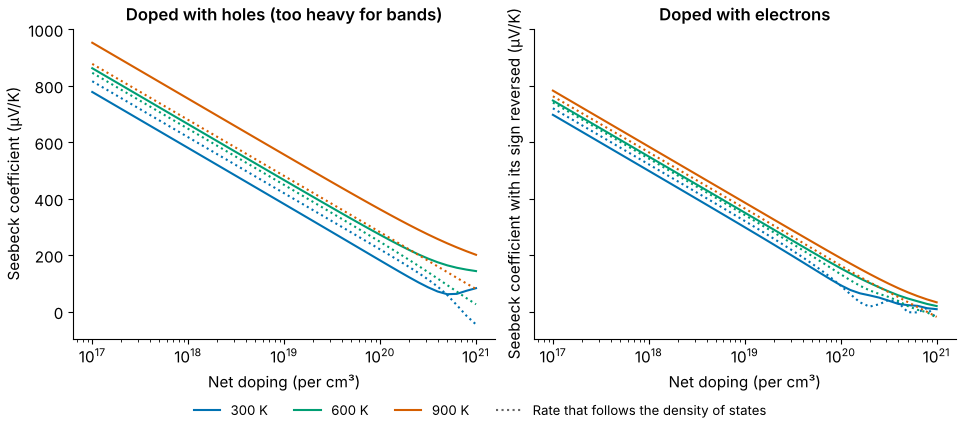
The Seebeck coefficient of ordering F2-1 of DyZnBi2Cl11 (F2) from its bands alone, for grains side by side. Solid lines give every carrier the same time between collisions, and dotted ones a rate of scattering in proportion to the density of states. Where the carriers are too heavy for bands, the values are only formal.

With holes, which are too heavy for band transport, so that these are formal values, BoltzTraP2's sums give the following, with S in μV/K:

| T (K) | Net doping per cm³ | Fermi level into the band (eV) | S xx | S yy | S zz | Mean S | Mean S in the second model | σ/τ (S/(m s)) |
| --- | --- | --- | --- | --- | --- | --- | --- | --- |
| 300 | 10¹⁷ | −0.196 | +802 | +706 | +707 | +778 | +816 | 2.47×10¹⁴ |
| 300 | 3×10¹⁷ | −0.168 | +707 | +611 | +612 | +683 | +721 | 7.41×10¹⁴ |
| 300 | 10¹⁸ | −0.137 | +604 | +507 | +508 | +580 | +618 | 2.47×10¹⁵ |
| 300 | 3×10¹⁸ | −0.108 | +509 | +412 | +413 | +485 | +523 | 7.39×10¹⁵ |
| 300 | 10¹⁹ | −0.076 | +405 | +307 | +308 | +381 | +419 | 2.45×10¹⁶ |
| 300 | 3×10¹⁹ | −0.046 | +309 | +209 | +210 | +286 | +325 | 7.22×10¹⁶ |
| 300 | 10²⁰ | −0.010 | +202 | +91 | +93 | +181 | +220 | 2.27×10¹⁷ |
| 300 | 3×10²⁰ | +0.041 | +101 | −32 | −38 | +90 | +119 | 5.91×10¹⁷ |
| 300 | 10²¹ | +0.168 | +76 | +165 | +166 | +83 | −46 | 1.79×10¹⁸ |
| 600 | 10¹⁷ | −0.424 | +873 | +822 | +805 | +862 | +846 | 1.97×10¹⁴ |
| 600 | 3×10¹⁷ | −0.367 | +778 | +727 | +711 | +768 | +751 | 5.92×10¹⁴ |
| 600 | 10¹⁸ | −0.305 | +674 | +624 | +607 | +664 | +648 | 1.97×10¹⁵ |
| 600 | 3×10¹⁸ | −0.248 | +579 | +529 | +513 | +569 | +553 | 5.91×10¹⁵ |
| 600 | 10¹⁹ | −0.185 | +476 | +427 | +410 | +466 | +449 | 1.97×10¹⁶ |
| 600 | 3×10¹⁹ | −0.127 | +382 | +335 | +317 | +372 | +353 | 5.85×10¹⁶ |
| 600 | 10²⁰ | −0.059 | +280 | +245 | +224 | +272 | +247 | 1.90×10¹⁷ |
| 600 | 3×10²⁰ | +0.014 | +194 | +203 | +177 | +191 | +145 | 5.37×10¹⁷ |
| 600 | 10²¹ | +0.119 | +138 | +205 | +215 | +143 | +26 | 1.56×10¹⁸ |
| 900 | 10¹⁷ | −0.686 | +955 | +956 | +952 | +953 | +878 | 1.58×10¹⁴ |
| 900 | 3×10¹⁷ | −0.600 | +860 | +862 | +857 | +858 | +783 | 4.73×10¹⁴ |
| 900 | 10¹⁸ | −0.507 | +757 | +758 | +754 | +754 | +679 | 1.58×10¹⁵ |
| 900 | 3×10¹⁸ | −0.422 | +662 | +664 | +659 | +660 | +584 | 4.73×10¹⁵ |
| 900 | 10¹⁹ | −0.328 | +559 | +561 | +556 | +556 | +481 | 1.57×10¹⁶ |
| 900 | 3×10¹⁹ | −0.242 | +465 | +468 | +464 | +463 | +386 | 4.70×10¹⁶ |
| 900 | 10²⁰ | −0.145 | +364 | +372 | +369 | +362 | +281 | 1.54×10¹⁷ |
| 900 | 3×10²⁰ | −0.052 | +277 | +297 | +298 | +277 | +185 | 4.46×10¹⁷ |
| 900 | 10²¹ | +0.063 | +198 | +231 | +245 | +201 | +80 | 1.34×10¹⁸ |

With four different tenths of the k-points left out of the fit, the mean S at 300 K and 10¹⁹ holes per cm³ is +379.8, +381.2, +380.9 and +381.1.

With electrons, BoltzTraP2's sums give the following, with S in μV/K:

| T (K) | Net doping per cm³ | Fermi level into the band (eV) | S xx | S yy | S zz | Mean S | Mean S in the second model | σ/τ (S/(m s)) |
| --- | --- | --- | --- | --- | --- | --- | --- | --- |
| 300 | 10¹⁷ | −0.165 | −698 | −639 | −653 | −697 | −720 | 2.22×10¹⁵ |
| 300 | 3×10¹⁷ | −0.137 | −603 | −544 | −558 | −602 | −626 | 6.66×10¹⁵ |
| 300 | 10¹⁸ | −0.105 | −499 | −441 | −455 | −499 | −522 | 2.22×10¹⁶ |
| 300 | 3×10¹⁸ | −0.076 | −404 | −346 | −360 | −404 | −426 | 6.66×10¹⁶ |
| 300 | 10¹⁹ | −0.043 | −299 | −244 | −259 | −299 | −321 | 2.21×10¹⁷ |
| 300 | 3×10¹⁹ | −0.009 | −202 | −157 | −176 | −201 | −221 | 6.59×10¹⁷ |
| 300 | 10²⁰ | +0.049 | −92 | −148 | −178 | −93 | −92 | 2.14×10¹⁸ |
| 300 | 3×10²⁰ | +0.169 | −42 | +4 | −18 | −41 | −39 | 5.95×10¹⁸ |
| 300 | 10²¹ | +0.466 | −9 | −95 | +14 | −8 | +24 | 1.34×10¹⁹ |
| 600 | 10¹⁷ | −0.358 | −747 | −758 | −790 | −748 | −741 | 2.12×10¹⁵ |
| 600 | 3×10¹⁷ | −0.301 | −652 | −663 | −695 | −653 | −646 | 6.36×10¹⁵ |
| 600 | 10¹⁸ | −0.239 | −548 | −559 | −592 | −549 | −542 | 2.12×10¹⁶ |
| 600 | 3×10¹⁸ | −0.181 | −454 | −465 | −497 | −455 | −447 | 6.35×10¹⁶ |
| 600 | 10¹⁹ | −0.117 | −350 | −364 | −396 | −351 | −342 | 2.11×10¹⁷ |
| 600 | 3×10¹⁹ | −0.054 | −255 | −275 | −307 | −256 | −244 | 6.31×10¹⁷ |
| 600 | 10²⁰ | +0.032 | −152 | −183 | −210 | −153 | −132 | 2.06×10¹⁸ |
| 600 | 3×10²⁰ | +0.165 | −74 | −72 | −90 | −75 | −54 | 5.72×10¹⁸ |
| 600 | 10²¹ | +0.450 | −21 | −91 | +6 | −20 | +21 | 1.30×10¹⁹ |
| 900 | 10¹⁷ | −0.566 | −782 | −814 | −827 | −783 | −763 | 2.01×10¹⁵ |
| 900 | 3×10¹⁷ | −0.480 | −687 | −719 | −733 | −688 | −668 | 6.03×10¹⁵ |
| 900 | 10¹⁸ | −0.387 | −583 | −616 | −629 | −585 | −564 | 2.01×10¹⁶ |
| 900 | 3×10¹⁸ | −0.301 | −489 | −521 | −534 | −490 | −470 | 6.03×10¹⁶ |
| 900 | 10¹⁹ | −0.206 | −385 | −418 | −430 | −386 | −365 | 2.01×10¹⁷ |
| 900 | 3×10¹⁹ | −0.114 | −290 | −325 | −336 | −292 | −269 | 5.98×10¹⁷ |
| 900 | 10²⁰ | +0.001 | −188 | −226 | −229 | −189 | −163 | 1.95×10¹⁸ |
| 900 | 3×10²⁰ | +0.150 | −102 | −149 | −126 | −103 | −73 | 5.40×10¹⁸ |
| 900 | 10²¹ | +0.425 | −33 | −101 | −22 | −33 | +19 | 1.22×10¹⁹ |

With four different tenths of the k-points left out of the fit, the mean S at 300 K and 10¹⁹ electrons per cm³ is −298.9, −298.8, −298.8 and −298.8.

### Ordering F2-176

#### From the bands alone

The Seebeck coefficient S is the mean entropy that a carrier takes with it, over its charge. It depends on how the time between collisions changes with energy, and not on its size, so with few carriers, all of one kind, the bands nearly settle it. Rigid bands are filled to each doping. Two simple models show how much it hangs on the scattering: one time for all carriers, and a rate in proportion to the density of states, as sound waves give. σ/τ is the conductivity for each second of that one time. A mean S is tr(σS)/tr σ, in which each direction counts by its conductivity, so off-diagonal terms can put it outside the three entries shown. The second model's rate can turn the sign of S, which is that model's doing and no prediction. Where heat excites about as many carriers as the doping gives, electrons and holes cancel in S, which then hangs on the gap and on the ratio of their times.

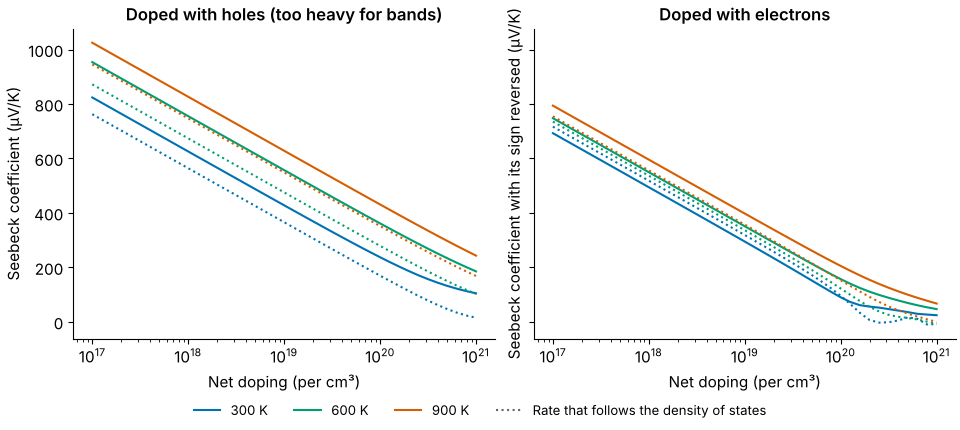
The Seebeck coefficient of ordering F2-176 of DyZnBi2Cl11 (F2) from its bands alone, for grains side by side. Solid lines give every carrier the same time between collisions, and dotted ones a rate of scattering in proportion to the density of states. Where the carriers are too heavy for bands, the values are only formal.

With holes, which are too heavy for band transport, so that these are formal values, BoltzTraP2's sums give the following, with S in μV/K:

| T (K) | Net doping per cm³ | Fermi level into the band (eV) | S xx | S yy | S zz | Mean S | Mean S in the second model | σ/τ (S/(m s)) |
| --- | --- | --- | --- | --- | --- | --- | --- | --- |
| 300 | 10¹⁷ | −0.200 | +834 | +825 | +790 | +824 | +762 | 3.02×10¹⁴ |
| 300 | 3×10¹⁷ | −0.172 | +739 | +730 | +696 | +729 | +668 | 9.05×10¹⁴ |
| 300 | 10¹⁸ | −0.140 | +636 | +627 | +592 | +626 | +564 | 3.01×10¹⁵ |
| 300 | 3×10¹⁸ | −0.112 | +541 | +532 | +498 | +531 | +469 | 9.02×10¹⁵ |
| 300 | 10¹⁹ | −0.081 | +438 | +428 | +394 | +428 | +366 | 2.98×10¹⁶ |
| 300 | 3×10¹⁹ | −0.052 | +345 | +334 | +301 | +335 | +272 | 8.75×10¹⁶ |
| 300 | 10²⁰ | −0.018 | +247 | +231 | +203 | +237 | +170 | 2.71×10¹⁷ |
| 300 | 3×10²⁰ | +0.016 | +170 | +139 | +124 | +160 | +82 | 6.75×10¹⁷ |
| 300 | 10²¹ | +0.063 | +114 | +56 | +68 | +105 | +15 | 1.54×10¹⁸ |
| 600 | 10¹⁷ | −0.469 | +965 | +918 | +907 | +954 | +872 | 1.51×10¹⁴ |
| 600 | 3×10¹⁷ | −0.412 | +870 | +823 | +812 | +859 | +777 | 4.51×10¹⁴ |
| 600 | 10¹⁸ | −0.350 | +766 | +720 | +709 | +755 | +674 | 1.50×10¹⁵ |
| 600 | 3×10¹⁸ | −0.293 | +672 | +625 | +614 | +661 | +579 | 4.51×10¹⁵ |
| 600 | 10¹⁹ | −0.231 | +568 | +521 | +511 | +557 | +475 | 1.50×10¹⁶ |
| 600 | 3×10¹⁹ | −0.173 | +474 | +427 | +416 | +463 | +381 | 4.47×10¹⁶ |
| 600 | 10²⁰ | −0.110 | +372 | +324 | +315 | +362 | +279 | 1.46×10¹⁷ |
| 600 | 3×10²⁰ | −0.050 | +283 | +233 | +225 | +273 | +189 | 4.15×10¹⁷ |
| 600 | 10²¹ | +0.022 | +194 | +142 | +137 | +185 | +103 | 1.20×10¹⁸ |
| 900 | 10¹⁷ | −0.760 | +1034 | +986 | +968 | +1025 | +945 | 1.11×10¹⁴ |
| 900 | 3×10¹⁷ | −0.675 | +940 | +891 | +873 | +930 | +851 | 3.32×10¹⁴ |
| 900 | 10¹⁸ | −0.581 | +836 | +787 | +769 | +827 | +747 | 1.11×10¹⁵ |
| 900 | 3×10¹⁸ | −0.496 | +741 | +693 | +675 | +732 | +652 | 3.32×10¹⁵ |
| 900 | 10¹⁹ | −0.403 | +638 | +589 | +571 | +628 | +549 | 1.11×10¹⁶ |
| 900 | 3×10¹⁹ | −0.317 | +543 | +495 | +477 | +534 | +454 | 3.31×10¹⁶ |
| 900 | 10²⁰ | −0.223 | +440 | +392 | +374 | +431 | +352 | 1.09×10¹⁷ |
| 900 | 3×10²⁰ | −0.135 | +348 | +300 | +281 | +339 | +260 | 3.21×10¹⁷ |
| 900 | 10²¹ | −0.034 | +251 | +205 | +184 | +243 | +168 | 1.00×10¹⁸ |

With four different tenths of the k-points left out of the fit, the mean S at 300 K and 10¹⁹ holes per cm³ is +426.6, +427.8, +428.0 and +427.9.

With electrons, BoltzTraP2's sums give the following, with S in μV/K:

| T (K) | Net doping per cm³ | Fermi level into the band (eV) | S xx | S yy | S zz | Mean S | Mean S in the second model | σ/τ (S/(m s)) |
| --- | --- | --- | --- | --- | --- | --- | --- | --- |
| 300 | 10¹⁷ | −0.161 | −696 | −634 | −627 | −693 | −717 | 2.20×10¹⁵ |
| 300 | 3×10¹⁷ | −0.133 | −601 | −539 | −532 | −598 | −622 | 6.60×10¹⁵ |
| 300 | 10¹⁸ | −0.102 | −497 | −435 | −428 | −494 | −518 | 2.20×10¹⁶ |
| 300 | 3×10¹⁸ | −0.073 | −402 | −340 | −333 | −399 | −423 | 6.59×10¹⁶ |
| 300 | 10¹⁹ | −0.040 | −297 | −236 | −229 | −295 | −319 | 2.19×10¹⁷ |
| 300 | 3×10¹⁹ | −0.005 | −200 | −144 | −134 | −198 | −220 | 6.47×10¹⁷ |
| 300 | 10²⁰ | +0.053 | −90 | −114 | −87 | −90 | −96 | 2.06×10¹⁸ |
| 300 | 3×10²⁰ | +0.178 | −49 | −39 | −51 | −48 | +2 | 5.77×10¹⁸ |
| 300 | 10²¹ | +0.375 | −24 | −31 | −23 | −24 | +9 | 1.41×10¹⁹ |
| 600 | 10¹⁷ | −0.354 | −748 | −755 | −759 | −748 | −735 | 2.06×10¹⁵ |
| 600 | 3×10¹⁷ | −0.297 | −653 | −660 | −665 | −653 | −640 | 6.17×10¹⁵ |
| 600 | 10¹⁸ | −0.235 | −549 | −557 | −561 | −549 | −537 | 2.06×10¹⁶ |
| 600 | 3×10¹⁸ | −0.178 | −454 | −463 | −468 | −455 | −442 | 6.17×10¹⁶ |
| 600 | 10¹⁹ | −0.113 | −351 | −362 | −368 | −351 | −337 | 2.05×10¹⁷ |
| 600 | 3×10¹⁹ | −0.050 | −256 | −275 | −284 | −257 | −238 | 6.10×10¹⁷ |
| 600 | 10²⁰ | +0.036 | −155 | −192 | −220 | −157 | −122 | 1.98×10¹⁸ |
| 600 | 3×10²⁰ | +0.160 | −91 | −71 | −169 | −91 | −28 | 5.44×10¹⁸ |
| 600 | 10²¹ | +0.361 | −47 | −11 | −90 | −47 | +7 | 1.35×10¹⁹ |
| 900 | 10¹⁷ | −0.565 | −794 | −797 | −877 | −794 | −755 | 1.90×10¹⁵ |
| 900 | 3×10¹⁷ | −0.480 | −699 | −702 | −782 | −699 | −660 | 5.71×10¹⁵ |
| 900 | 10¹⁸ | −0.386 | −595 | −598 | −678 | −596 | −556 | 1.90×10¹⁶ |
| 900 | 3×10¹⁸ | −0.301 | −501 | −504 | −584 | −501 | −461 | 5.71×10¹⁶ |
| 900 | 10¹⁹ | −0.205 | −397 | −401 | −483 | −398 | −357 | 1.90×10¹⁷ |
| 900 | 3×10¹⁹ | −0.115 | −304 | −307 | −393 | −304 | −261 | 5.65×10¹⁷ |
| 900 | 10²⁰ | −0.002 | −205 | −205 | −305 | −205 | −153 | 1.83×10¹⁸ |
| 900 | 3×10²⁰ | +0.132 | −129 | −98 | −229 | −128 | −60 | 5.02×10¹⁸ |
| 900 | 10²¹ | +0.338 | −68 | −17 | −137 | −67 | 0 | 1.26×10¹⁹ |

With four different tenths of the k-points left out of the fit, the mean S at 300 K and 10¹⁹ electrons per cm³ is −294.7, −294.7, −294.9 and −294.7.

### Ordering F2-32

#### From the bands alone

The Seebeck coefficient S is the mean entropy that a carrier takes with it, over its charge. It depends on how the time between collisions changes with energy, and not on its size, so with few carriers, all of one kind, the bands nearly settle it. Rigid bands are filled to each doping. Two simple models show how much it hangs on the scattering: one time for all carriers, and a rate in proportion to the density of states, as sound waves give. σ/τ is the conductivity for each second of that one time. A mean S is tr(σS)/tr σ, in which each direction counts by its conductivity, so off-diagonal terms can put it outside the three entries shown. The second model's rate can turn the sign of S, which is that model's doing and no prediction. Where heat excites about as many carriers as the doping gives, electrons and holes cancel in S, which then hangs on the gap and on the ratio of their times.

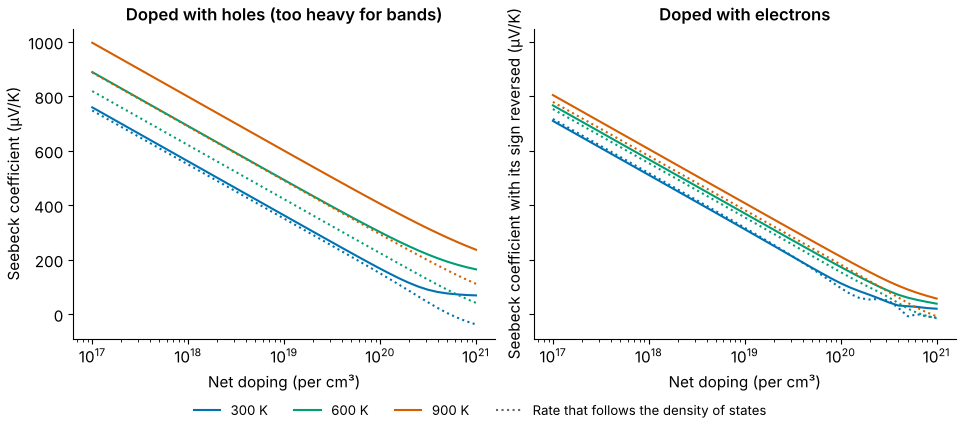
The Seebeck coefficient of ordering F2-32 of DyZnBi2Cl11 (F2) from its bands alone, for grains side by side. Solid lines give every carrier the same time between collisions, and dotted ones a rate of scattering in proportion to the density of states. Where the carriers are too heavy for bands, the values are only formal.

With holes, which are too heavy for band transport, so that these are formal values, BoltzTraP2's sums give the following, with S in μV/K:

| T (K) | Net doping per cm³ | Fermi level into the band (eV) | S xx | S yy | S zz | Mean S | Mean S in the second model | σ/τ (S/(m s)) |
| --- | --- | --- | --- | --- | --- | --- | --- | --- |
| 300 | 10¹⁷ | −0.189 | +769 | +761 | +742 | +760 | +748 | 3.03×10¹⁴ |
| 300 | 3×10¹⁷ | −0.161 | +674 | +667 | +648 | +665 | +653 | 9.08×10¹⁴ |
| 300 | 10¹⁸ | −0.130 | +570 | +563 | +544 | +561 | +549 | 3.02×10¹⁵ |
| 300 | 3×10¹⁸ | −0.101 | +475 | +469 | +450 | +466 | +455 | 9.04×10¹⁵ |
| 300 | 10¹⁹ | −0.069 | +371 | +367 | +348 | +363 | +351 | 2.98×10¹⁶ |
| 300 | 3×10¹⁹ | −0.039 | +276 | +279 | +259 | +269 | +256 | 8.66×10¹⁶ |
| 300 | 10²⁰ | −0.002 | +171 | +202 | +182 | +167 | +150 | 2.58×10¹⁷ |
| 300 | 3×10²⁰ | +0.043 | +86 | +174 | +181 | +92 | +48 | 5.80×10¹⁷ |
| 300 | 10²¹ | +0.110 | +74 | +62 | +111 | +69 | −38 | 1.12×10¹⁸ |
| 600 | 10¹⁷ | −0.436 | +893 | +898 | +941 | +889 | +819 | 1.55×10¹⁴ |
| 600 | 3×10¹⁷ | −0.379 | +798 | +804 | +846 | +794 | +724 | 4.64×10¹⁴ |
| 600 | 10¹⁸ | −0.317 | +695 | +700 | +742 | +691 | +621 | 1.55×10¹⁵ |
| 600 | 3×10¹⁸ | −0.260 | +600 | +605 | +648 | +596 | +526 | 4.63×10¹⁵ |
| 600 | 10¹⁹ | −0.197 | +497 | +502 | +545 | +493 | +422 | 1.54×10¹⁶ |
| 600 | 3×10¹⁹ | −0.140 | +404 | +409 | +452 | +400 | +328 | 4.55×10¹⁶ |
| 600 | 10²⁰ | −0.075 | +305 | +309 | +354 | +301 | +224 | 1.45×10¹⁷ |
| 600 | 3×10²⁰ | −0.012 | +226 | +223 | +271 | +222 | +131 | 3.87×10¹⁷ |
| 600 | 10²¹ | +0.068 | +170 | +133 | +186 | +165 | +42 | 9.98×10¹⁷ |
| 900 | 10¹⁷ | −0.718 | +1003 | +966 | +1011 | +997 | +887 | 1.06×10¹⁴ |
| 900 | 3×10¹⁷ | −0.633 | +908 | +871 | +917 | +902 | +793 | 3.17×10¹⁴ |
| 900 | 10¹⁸ | −0.539 | +804 | +768 | +813 | +798 | +689 | 1.06×10¹⁵ |
| 900 | 3×10¹⁸ | −0.454 | +710 | +673 | +718 | +704 | +594 | 3.17×10¹⁵ |
| 900 | 10¹⁹ | −0.361 | +606 | +570 | +615 | +600 | +491 | 1.05×10¹⁶ |
| 900 | 3×10¹⁹ | −0.275 | +513 | +475 | +520 | +507 | +396 | 3.15×10¹⁶ |
| 900 | 10²⁰ | −0.180 | +412 | +373 | +418 | +406 | +294 | 1.03×10¹⁷ |
| 900 | 3×10²⁰ | −0.092 | +325 | +282 | +327 | +319 | +202 | 2.97×10¹⁷ |
| 900 | 10²¹ | +0.013 | +243 | +190 | +231 | +237 | +112 | 8.89×10¹⁷ |

With four different tenths of the k-points left out of the fit, the mean S at 300 K and 10¹⁹ holes per cm³ is +363.5, +362.6, +362.8 and +362.7.

With electrons, BoltzTraP2's sums give the following, with S in μV/K:

| T (K) | Net doping per cm³ | Fermi level into the band (eV) | S xx | S yy | S zz | Mean S | Mean S in the second model | σ/τ (S/(m s)) |
| --- | --- | --- | --- | --- | --- | --- | --- | --- |
| 300 | 10¹⁷ | −0.168 | −710 | −656 | −682 | −710 | −717 | 2.04×10¹⁵ |
| 300 | 3×10¹⁷ | −0.140 | −615 | −561 | −587 | −615 | −622 | 6.12×10¹⁵ |
| 300 | 10¹⁸ | −0.108 | −511 | −458 | −484 | −511 | −518 | 2.04×10¹⁶ |
| 300 | 3×10¹⁸ | −0.080 | −416 | −364 | −390 | −416 | −423 | 6.11×10¹⁶ |
| 300 | 10¹⁹ | −0.047 | −312 | −262 | −290 | −312 | −317 | 2.03×10¹⁷ |
| 300 | 3×10¹⁹ | −0.013 | −216 | −176 | −209 | −216 | −217 | 6.07×10¹⁷ |
| 300 | 10²⁰ | +0.039 | −113 | −118 | −152 | −114 | −96 | 1.98×10¹⁸ |
| 300 | 3×10²⁰ | +0.136 | −47 | −46 | +39 | −47 | −53 | 5.52×10¹⁸ |
| 300 | 10²¹ | +0.375 | −20 | −25 | −45 | −20 | +13 | 1.38×10¹⁹ |
| 600 | 10¹⁷ | −0.367 | −767 | −776 | −746 | −767 | −753 | 1.94×10¹⁵ |
| 600 | 3×10¹⁷ | −0.310 | −672 | −681 | −651 | −672 | −658 | 5.81×10¹⁵ |
| 600 | 10¹⁸ | −0.247 | −568 | −578 | −547 | −568 | −555 | 1.94×10¹⁶ |
| 600 | 3×10¹⁸ | −0.190 | −474 | −484 | −453 | −474 | −460 | 5.80×10¹⁶ |
| 600 | 10¹⁹ | −0.126 | −370 | −382 | −349 | −370 | −356 | 1.93×10¹⁷ |
| 600 | 3×10¹⁹ | −0.064 | −276 | −294 | −254 | −275 | −260 | 5.76×10¹⁷ |
| 600 | 10²⁰ | +0.016 | −174 | −212 | −142 | −173 | −154 | 1.88×10¹⁸ |
| 600 | 3×10²⁰ | +0.131 | −89 | −186 | −13 | −89 | −67 | 5.28×10¹⁸ |
| 600 | 10²¹ | +0.360 | −38 | −83 | −110 | −39 | +15 | 1.32×10¹⁹ |
| 900 | 10¹⁷ | −0.581 | −805 | −872 | −771 | −805 | −780 | 1.81×10¹⁵ |
| 900 | 3×10¹⁷ | −0.496 | −710 | −778 | −677 | −710 | −685 | 5.44×10¹⁵ |
| 900 | 10¹⁸ | −0.402 | −606 | −674 | −573 | −606 | −581 | 1.81×10¹⁶ |
| 900 | 3×10¹⁸ | −0.317 | −512 | −580 | −478 | −512 | −486 | 5.44×10¹⁶ |
| 900 | 10¹⁹ | −0.222 | −408 | −478 | −374 | −408 | −382 | 1.81×10¹⁷ |
| 900 | 3×10¹⁹ | −0.132 | −314 | −387 | −279 | −314 | −287 | 5.39×10¹⁷ |
| 900 | 10²⁰ | −0.022 | −211 | −297 | −173 | −211 | −182 | 1.76×10¹⁸ |
| 900 | 3×10²⁰ | +0.111 | −124 | −226 | −88 | −124 | −86 | 4.92×10¹⁸ |
| 900 | 10²¹ | +0.336 | −57 | −123 | −132 | −57 | +8 | 1.23×10¹⁹ |

With four different tenths of the k-points left out of the fit, the mean S at 300 K and 10¹⁹ electrons per cm³ is −311.9, −311.9, −311.9 and −311.9.

#### Limits

The error bar on a Seebeck coefficient from the bands alone is its largest change when a tenth of the k-points is left out of the fit. That covers the sampling alone, and not the functional or the model. Along [0 0 1] and (0.00, 0.94, 0.33) the electrons' mass is over 3, so their motion that way would be by hopping, and band transport's values along it aren't to be believed. Spin–orbit coupling is left out of F2-1, F2-176 and F2-32, though heavy elements make up much of a band edge in the run that relaxed the cell, so that side's mass is uncertain. The 4f electrons are held in the core, so their levels and moments, which may trap or scatter carriers, are left out. No power factor of F2-1 is given for holes. The holes' conductivity mass is over 3 electron masses, so they would go only about an atomic spacing between collisions, and band transport doesn't describe them. No power factor of F2-1 is given for electrons. It would need the static permittivity and the elastic constants of this cell from DFT. The holes are so heavy that they may hop, and the Seebeck coefficient of a band then doesn't apply. The bands are taken as rigid, and as they are at 0 K. Whether the crystal can be doped so far, or survives these temperatures, isn't decided here.
